# Simulated properties of Zr5Se4Xe12N24Cl12, polymorph S17

The nominal charges in Zr5Se4Xe12N24Cl12 are Zr +4, Se +4, Xe +4, N -3 and Cl -1. A structure search gave the polymorphs and their orderings their names. “The learned potential” is the interatomic potential of that search. Our DFT code, like VASP, is a plane-wave DFT code. These logs supplement a report on the compound, whose other calculations supply the inputs that aren't derived here.

S17, an ordered state, as relaxed in r²SCAN+rVV10 with no U, in fractional coordinates:
P1; a 10.502, b 13.207, c 14.496, α 113.4, β 97.7, γ 94.5
Zr 0.518 0.594 0.240
Zr 0.779 0.832 0.266
Zr 0.124 0.951 0.242
Zr 0.379 0.191 0.263
Zr 0.452 0.894 0.254
Se 0.221 0.790 0.140
Se 0.332 0.056 0.374
Se 0.684 0.995 0.367
Se 0.571 0.730 0.134
Xe 0.580 0.172 0.890
Xe 0.276 0.935 0.873
Xe 0.928 0.043 0.888
Xe 0.969 0.705 0.879
Xe 0.628 0.493 0.886
Xe 0.999 0.759 0.603
Xe 0.665 0.546 0.622
Xe 0.983 0.102 0.628
Xe 0.783 0.176 0.157
Xe 0.632 0.878 0.625
Xe 0.620 0.212 0.624
Xe 0.617 0.825 0.902
N 0.921 0.593 0.096
N 0.328 0.359 0.646
N 0.097 0.619 0.316
N 0.914 0.427 0.388
N 0.279 0.594 0.829
N 0.011 0.473 0.628
N 0.022 0.377 0.121
N 0.024 0.125 0.359
N 0.336 0.674 0.619
N 0.994 0.411 0.881
N 0.285 0.944 0.566
N 0.233 0.257 0.893
N 0.280 0.311 0.863
N 0.301 0.585 0.593
N 0.924 0.339 0.871
N 0.316 0.016 0.639
N 0.078 0.308 0.114
N 0.988 0.402 0.647
N 0.313 0.604 0.907
N 0.981 0.194 0.411
N 0.255 0.289 0.592
N 0.160 0.604 0.374
N 0.841 0.483 0.391
N 0.878 0.660 0.149
Cl 0.426 0.778 0.354
Cl 0.471 0.006 0.150
Cl 0.316 0.522 0.131
Cl 0.494 0.538 0.371
Cl 0.397 0.245 0.129
Cl 0.254 0.320 0.359
Cl 0.645 0.464 0.146
Cl 0.149 0.068 0.148
Cl 0.021 0.880 0.359
Cl 0.749 0.714 0.358
Cl 0.582 0.264 0.370
Cl 0.882 0.901 0.148
Zr has 2 to 5 Cl at 2.34–2.73 Å (uncounted ones from 2.62, among them N); N–N contacts of 1.10 Å.
By those neighbours, the Zr polyhedra share corners and edges with one another and form chains; no two Se share an anion; no two Xe share an anion. All the bonds between cations and anions together form isolated groups and chains.

A calculation below may use another cell or other axes, or relax the structure again.

## Charges and bonding of Zr5Se4Xe12N24Cl12 in polymorph S17

It is one ordered structure, in space group P1.

Bader's analysis divides space at the surfaces across which the electron density has no gradient, so that each nucleus has a basin. The basins were found in the density of all electrons, rebuilt from the projector-augmented waves, with the weights of Yu and Trinkle in critic2. The smooth valence density was then added up in them, since a grid can't resolve the cusps at the nuclei.

The cell has 57 atoms, and these vectors in Å, which fix the axes x, y and z and all fractional coordinates: a₁ = (10.5017, 0.0009, 0.0095); a₂ = (-1.0480, 13.1649, 0.0139); a₃ = (-1.9435, -5.9340, 13.0823). The density is that of r²SCAN+rVV10 in VASP at 600 eV, on a 2×2×2 mesh of k-points, and is tabulated on a grid of 160×192×216 points.

```
       N       E                     dE             d eps       ncg     rms          rms(c)
DAV:   1    -0.784898261851E+03   -0.78490E+03   -0.12517E+01  4440   0.129E+01    0.385E+00
DAV:   2    -0.784641235485E+03    0.25703E+00   -0.78484E-01  5064   0.292E+00    0.239E+00
DAV:   3    -0.784635574856E+03    0.56606E-02   -0.17873E-01  5488   0.113E+00    0.124E+00
DAV:   4    -0.784634198466E+03    0.13764E-02   -0.38072E-02  5776   0.542E-01    0.295E-01
DAV:   5    -0.784633841029E+03    0.35744E-03   -0.95782E-03  5200   0.227E-01    0.145E-01
DAV:   6    -0.784633545405E+03    0.29562E-03   -0.13483E-03  5240   0.988E-02    0.865E-02
DAV:   7    -0.784633137356E+03    0.40805E-03   -0.47617E-04  5008   0.795E-02    0.210E-02
DAV:   8    -0.784633078896E+03    0.58460E-04   -0.36118E-04  4784   0.404E-02    0.232E-02
DAV:   9    -0.784633050512E+03    0.28384E-04   -0.10102E-04  4280   0.287E-02    0.114E-02
DAV:  10    -0.784633010068E+03    0.40444E-04   -0.42940E-05  3640   0.345E-02    0.694E-03
DAV:  11    -0.784633013074E+03   -0.30058E-05   -0.83930E-05  3736   0.197E-02
   1 F= -.78463301E+03 E0= -.78463301E+03  d E =-.409934E-11
```

This is critic2's table, with the atoms in order of atomic number. Volumes are in bohr³, each of 0.14818 Å³. The last column has the valence electrons in each basin, and the columns cp, ncp and mult, which label the sites, aren't used. Nor are Pop and Lap, the sums of the whole density and its Laplacian, which the cusps spoil.

```
* Integrated atomic properties
# Integrable properties 1 to 4
# Id   cp   ncp   Name  Z   mult     Volume            Pop             Lap          electrons
  1    1    1      N    7   --   1.31013026E+02  6.85957073E+00  2.99736481E+00  4.87100025E+00
  2    2    2      N    7   --   1.47088766E+02  6.98284877E+00 -7.75990619E-02  5.00088345E+00
  3    3    3      N    7   --   1.36274829E+02  7.00949518E+00  2.37844484E-01  5.01742909E+00
  4    4    4      N    7   --   1.47706371E+02  7.05260973E+00  4.27955808E-02  5.01396046E+00
  5    5    5      N    7   --   1.49675309E+02  7.02718678E+00 -2.62729761E-01  5.02035312E+00
  6    6    6      N    7   --   1.41847691E+02  6.99026197E+00  2.83628152E+00  4.98359056E+00
  7    7    7      N    7   --   1.46741213E+02  6.93932912E+00  4.75556640E-02  4.96070244E+00
  8    8    8      N    7   --   1.03140816E+02  7.13359726E+00 -4.21020427E-01  5.12789801E+00
  9    9    9      N    7   --   1.54030236E+02  7.02316236E+00  3.61423421E-02  5.03927220E+00
  10   10   10     N    7   --   1.50054720E+02  7.02280040E+00  2.47758433E+00  4.99582619E+00
  11   11   11     N    7   --   1.44279130E+02  7.01704392E+00  3.68072112E-01  5.02020001E+00
  12   12   12     N    7   --   1.45891198E+02  7.00841147E+00  3.48874325E-01  5.00951105E+00
  13   13   13     N    7   --   1.55430975E+02  6.98936704E+00  2.47997868E-01  5.00234767E+00
  14   14   14     N    7   --   1.46178116E+02  6.98717010E+00  4.41007976E-01  4.97286405E+00
  15   15   15     N    7   --   1.47113508E+02  7.08044928E+00 -3.08946825E+00  5.01722411E+00
  16   16   16     N    7   --   1.51711054E+02  7.00007380E+00 -2.14586300E+00  5.00137106E+00
  17   17   17     N    7   --   1.33704667E+02  7.03279568E+00  2.30629431E+00  5.05347406E+00
  18   18   18     N    7   --   1.52520616E+02  7.03112885E+00 -1.24362938E+00  5.02730020E+00
  19   19   19     N    7   --   1.41415959E+02  7.07640390E+00 -5.83101963E-02  4.99707958E+00
  20   20   20     N    7   --   1.35373442E+02  6.89755694E+00 -1.49879366E+00  4.89608728E+00
  21   21   21     N    7   --   1.41597650E+02  7.01004716E+00 -1.49679615E-01  5.01408249E+00
  22   22   22     N    7   --   1.43288250E+02  6.99901586E+00 -4.59199658E-02  4.99472597E+00
  23   23   23     N    7   --   1.36253695E+02  6.97900124E+00  9.61702458E-01  5.00125486E+00
  24   24   24     N    7   --   1.02670727E+02  7.13417487E+00 -2.74390516E+00  5.15230538E+00
  25   25   25     Cl   17  --   2.11264646E+02  1.73502175E+01  2.31392397E+00  7.67733768E+00
  26   26   26     Cl   17  --   2.06732328E+02  1.75237772E+01  1.91539644E+00  7.68405516E+00
  27   27   27     Cl   17  --   2.50221691E+02  1.72781826E+01  2.22314441E-01  7.57702269E+00
  28   28   28     Cl   17  --   2.37481136E+02  1.84911262E+01 -4.12879842E+00  7.57080406E+00
  29   29   29     Cl   17  --   2.36841767E+02  1.75565775E+01 -8.44095210E-01  7.57149270E+00
  30   30   30     Cl   17  --   2.54923596E+02  1.71031651E+01  1.06590364E+00  7.58230500E+00
  31   31   31     Cl   17  --   2.51146740E+02  1.74206636E+01 -1.52934685E+00  7.59375640E+00
  32   32   32     Cl   17  --   2.09325978E+02  1.84459011E+01 -4.20296314E+00  7.64538833E+00
  33   33   33     Cl   17  --   2.14271156E+02  1.72601842E+01 -1.89615036E+00  7.66092583E+00
  34   34   34     Cl   17  --   2.10077210E+02  1.75654488E+01  2.55593245E-01  7.64409969E+00
  35   35   35     Cl   17  --   2.44622938E+02  1.85182755E+01  4.70738623E+00  7.58597488E+00
  36   36   36     Cl   17  --   2.09479597E+02  1.95209101E+01  3.39644284E+00  7.66792436E+00
  37   37   37     Se   34  --   2.69156547E+02  3.34979421E+01  2.36496608E-01  6.83835828E+00
  38   38   38     Se   34  --   2.45311411E+02  3.65102704E+01 -9.25815878E-01  6.97288613E+00
  39   39   39     Se   34  --   2.67284741E+02  3.41627036E+01  3.08521992E+00  6.85500627E+00
  40   40   40     Se   34  --   2.34611003E+02  3.41832276E+01 -1.94421112E+00  6.96734654E+00
  41   41   41     Zr   40  --   8.47807829E+01  4.14862850E+01  2.85032816E+00  9.66576344E+00
  42   42   42     Zr   40  --   8.96495914E+01  3.63108603E+01 -9.61081109E-01  9.85362860E+00
  43   43   43     Zr   40  --   8.98271093E+01  3.62941135E+01  1.83423468E+00  9.85821517E+00
  44   44   44     Zr   40  --   8.48344868E+01  3.62728158E+01 -7.34189995E-01  9.66471059E+00
  45   45   45     Zr   40  --   8.84427322E+01  3.63212632E+01 -5.69143725E-01  9.84736568E+00
  46   46   46     Xe   54  --   3.90089736E+02  5.30171366E+01  1.81506629E-01  7.98853097E+00
  47   47   47     Xe   54  --   3.96325814E+02  5.23083935E+01  1.22784413E+00  7.98725800E+00
  48   48   48     Xe   54  --   3.82878304E+02  5.20632878E+01  1.23155993E+00  7.98982475E+00
  49   49   49     Xe   54  --   3.82350664E+02  5.39033087E+01 -1.02301016E+00  7.98695915E+00
  50   50   50     Xe   54  --   3.76952976E+02  5.18104131E+01  1.50295718E+00  7.98281638E+00
  51   51   51     Xe   54  --   3.92503469E+02  5.33151837E+01 -3.57067112E+00  7.98193401E+00
  52   52   52     Xe   54  --   3.94906688E+02  5.21474384E+01  1.31263010E+00  7.98400728E+00
  53   53   53     Xe   54  --   3.89972074E+02  5.19662036E+01  2.33212994E+00  7.98048136E+00
  54   54   54     Xe   54  --   3.63081531E+02  5.25226810E+01 -9.32576902E-01  7.97807005E+00
  55   55   55     Xe   54  --   3.94241887E+02  5.34862338E+01  6.65548515E-01  7.98815312E+00
  56   56   56     Xe   54  --   3.89458370E+02  5.38176329E+01 -8.42655806E+00  7.98569430E+00
  57   57   57     Xe   54  --   3.85461211E+02  5.22010123E+01 -2.61403861E-01  7.99115869E+00
------------------------------------------------------------------------------------------------
  Sum                            1.22135119E+04  1.33991634E+03 -3.04689607E-12  3.83999999E+02
```

critic2 took 27.7 s, reading the grids included, with 16 threads (AMD EPYC).

The basins hold 384.000 of the cell's 384 valence electrons, and fill 1809.86 of its 1809.86 Å³. An atom's charge is the valence count that the calculation gives it, less the electrons N in its basin. Its radius is that of a sphere of the basin's volume.

| Site | Atoms | Fractional position | Valence | N | Charge (e) | Volume (Å³) | Radius (Å) |
| --- | --- | --- | --- | --- | --- | --- | --- |
| Zr1 | 1 | 0.518 0.594 0.240 | 12 | 9.666 | +2.334 | 12.56 | 1.44 |
| Zr2 | 1 | 0.779 0.832 0.266 | 12 | 9.854 | +2.146 | 13.28 | 1.47 |
| Zr3 | 1 | 0.124 0.951 0.242 | 12 | 9.858 | +2.142 | 13.31 | 1.47 |
| Zr4 | 1 | 0.379 0.191 0.263 | 12 | 9.665 | +2.335 | 12.57 | 1.44 |
| Zr5 | 1 | 0.452 0.894 0.254 | 12 | 9.847 | +2.153 | 13.11 | 1.46 |
| Se1 | 1 | 0.221 0.790 0.140 | 6 | 6.838 | -0.838 | 39.88 | 2.12 |
| Se2 | 1 | 0.332 0.056 0.374 | 6 | 6.973 | -0.973 | 36.35 | 2.05 |
| Se3 | 1 | 0.684 0.995 0.367 | 6 | 6.855 | -0.855 | 39.61 | 2.11 |
| Se4 | 1 | 0.571 0.730 0.134 | 6 | 6.967 | -0.967 | 34.77 | 2.02 |
| Xe1 | 1 | 0.580 0.172 0.890 | 8 | 7.989 | +0.011 | 57.81 | 2.40 |
| Xe2 | 1 | 0.276 0.935 0.873 | 8 | 7.987 | +0.013 | 58.73 | 2.41 |
| Xe3 | 1 | 0.928 0.043 0.888 | 8 | 7.990 | +0.010 | 56.74 | 2.38 |
| Xe4 | 1 | 0.969 0.705 0.879 | 8 | 7.987 | +0.013 | 56.66 | 2.38 |
| Xe5 | 1 | 0.628 0.493 0.886 | 8 | 7.983 | +0.017 | 55.86 | 2.37 |
| Xe6 | 1 | 0.999 0.759 0.603 | 8 | 7.982 | +0.018 | 58.16 | 2.40 |
| Xe7 | 1 | 0.665 0.546 0.622 | 8 | 7.984 | +0.016 | 58.52 | 2.41 |
| Xe8 | 1 | 0.983 0.102 0.628 | 8 | 7.981 | +0.019 | 57.79 | 2.40 |
| Xe9 | 1 | 0.783 0.176 0.158 | 8 | 7.978 | +0.022 | 53.80 | 2.34 |
| Xe10 | 1 | 0.632 0.878 0.625 | 8 | 7.988 | +0.012 | 58.42 | 2.41 |
| Xe11 | 1 | 0.620 0.212 0.624 | 8 | 7.986 | +0.014 | 57.71 | 2.40 |
| Xe12 | 1 | 0.617 0.825 0.902 | 8 | 7.991 | +0.009 | 57.12 | 2.39 |
| N1 | 1 | 0.921 0.593 0.096 | 5 | 4.871 | +0.129 | 19.41 | 1.67 |
| N2 | 1 | 0.328 0.359 0.646 | 5 | 5.001 | -0.001 | 21.80 | 1.73 |
| N3 | 1 | 0.097 0.619 0.316 | 5 | 5.017 | -0.017 | 20.19 | 1.69 |
| N4 | 1 | 0.914 0.427 0.388 | 5 | 5.014 | -0.014 | 21.89 | 1.74 |
| N5 | 1 | 0.279 0.594 0.829 | 5 | 5.020 | -0.020 | 22.18 | 1.74 |
| N6 | 1 | 0.011 0.473 0.628 | 5 | 4.984 | +0.016 | 21.02 | 1.71 |
| N7 | 1 | 0.022 0.377 0.121 | 5 | 4.961 | +0.039 | 21.74 | 1.73 |
| N8 | 1 | 0.024 0.125 0.359 | 5 | 5.128 | -0.128 | 15.28 | 1.54 |
| N9 | 1 | 0.336 0.674 0.619 | 5 | 5.039 | -0.039 | 22.82 | 1.76 |
| N10 | 1 | 0.994 0.411 0.881 | 5 | 4.996 | +0.004 | 22.24 | 1.74 |
| N11 | 1 | 0.285 0.944 0.566 | 5 | 5.020 | -0.020 | 21.38 | 1.72 |
| N12 | 1 | 0.233 0.257 0.893 | 5 | 5.010 | -0.010 | 21.62 | 1.73 |
| N13 | 1 | 0.280 0.311 0.863 | 5 | 5.002 | -0.002 | 23.03 | 1.77 |
| N14 | 1 | 0.301 0.585 0.593 | 5 | 4.973 | +0.027 | 21.66 | 1.73 |
| N15 | 1 | 0.924 0.339 0.871 | 5 | 5.017 | -0.017 | 21.80 | 1.73 |
| N16 | 1 | 0.316 0.016 0.639 | 5 | 5.001 | -0.001 | 22.48 | 1.75 |
| N17 | 1 | 0.078 0.308 0.114 | 5 | 5.053 | -0.053 | 19.81 | 1.68 |
| N18 | 1 | 0.988 0.402 0.647 | 5 | 5.027 | -0.027 | 22.60 | 1.75 |
| N19 | 1 | 0.313 0.604 0.907 | 5 | 4.997 | +0.003 | 20.96 | 1.71 |
| N20 | 1 | 0.981 0.194 0.411 | 5 | 4.896 | +0.104 | 20.06 | 1.69 |
| N21 | 1 | 0.255 0.289 0.592 | 5 | 5.014 | -0.014 | 20.98 | 1.71 |
| N22 | 1 | 0.160 0.604 0.374 | 5 | 4.995 | +0.005 | 21.23 | 1.72 |
| N23 | 1 | 0.841 0.483 0.391 | 5 | 5.001 | -0.001 | 20.19 | 1.69 |
| N24 | 1 | 0.878 0.660 0.149 | 5 | 5.152 | -0.152 | 15.21 | 1.54 |
| Cl1 | 1 | 0.426 0.778 0.354 | 7 | 7.677 | -0.677 | 31.31 | 1.96 |
| Cl2 | 1 | 0.471 0.006 0.150 | 7 | 7.684 | -0.684 | 30.63 | 1.94 |
| Cl3 | 1 | 0.316 0.522 0.131 | 7 | 7.577 | -0.577 | 37.08 | 2.07 |
| Cl4 | 1 | 0.494 0.538 0.371 | 7 | 7.571 | -0.571 | 35.19 | 2.03 |
| Cl5 | 1 | 0.397 0.245 0.129 | 7 | 7.572 | -0.572 | 35.10 | 2.03 |
| Cl6 | 1 | 0.254 0.320 0.359 | 7 | 7.582 | -0.582 | 37.78 | 2.08 |
| Cl7 | 1 | 0.645 0.464 0.146 | 7 | 7.594 | -0.594 | 37.22 | 2.07 |
| Cl8 | 1 | 0.149 0.069 0.148 | 7 | 7.645 | -0.645 | 31.02 | 1.95 |
| Cl9 | 1 | 0.021 0.880 0.359 | 7 | 7.661 | -0.661 | 31.75 | 1.96 |
| Cl10 | 1 | 0.749 0.714 0.358 | 7 | 7.644 | -0.644 | 31.13 | 1.95 |
| Cl11 | 1 | 0.582 0.264 0.370 | 7 | 7.586 | -0.586 | 36.25 | 2.05 |
| Cl12 | 1 | 0.882 0.901 0.148 | 7 | 7.668 | -0.668 | 31.04 | 1.95 |

For an error bar the charges were found again in r²SCAN with lighter settings: 500 eV, a 1×1×1 mesh, a grid of 128×160×180 points and no rVV10.

```
* Integrated atomic properties
# Integrable properties 1 to 4
# Id   cp   ncp   Name  Z   mult     Volume            Pop             Lap          electrons
  1    1    1      N    7   --   1.30226241E+02  6.84984504E+00  6.10134608E-02  4.80610252E+00
  2    2    2      N    7   --   1.46737241E+02  6.98332546E+00 -1.23773001E-01  4.98221586E+00
  3    3    3      N    7   --   1.36441557E+02  7.02269940E+00 -4.54049726E-01  5.03358543E+00
  4    4    4      N    7   --   1.46952253E+02  6.97293501E+00  9.91063341E-03  4.96787029E+00
  5    5    5      N    7   --   1.49067009E+02  6.99989357E+00  8.72197309E-01  4.98863212E+00
  6    6    6      N    7   --   1.41693836E+02  6.95511916E+00 -2.14539817E+00  4.97768547E+00
  7    7    7      N    7   --   1.48137188E+02  7.02441016E+00  1.69275644E-01  5.04536029E+00
  8    8    8      N    7   --   1.03230836E+02  7.17812645E+00 -1.52305554E-01  5.12815638E+00
  9    9    9      N    7   --   1.54163530E+02  7.05568761E+00  2.21110458E-01  5.04346112E+00
  10   10   10     N    7   --   1.50481460E+02  6.99859921E+00 -2.39557119E+00  5.02304140E+00
  11   11   11     N    7   --   1.44081372E+02  6.99738181E+00 -6.73716405E-01  5.01174275E+00
  12   12   12     N    7   --   1.45292522E+02  6.97282438E+00  8.03647054E-01  4.96158835E+00
  13   13   13     N    7   --   1.56433740E+02  7.04153662E+00  3.17862127E-01  5.05027763E+00
  14   14   14     N    7   --   1.46242178E+02  6.92915969E+00 -6.15840480E-01  4.96860650E+00
  15   15   15     N    7   --   1.46783989E+02  6.95819560E+00 -4.48978975E+00  4.98875765E+00
  16   16   16     N    7   --   1.51936299E+02  6.96854955E+00 -1.56912667E+00  5.00872437E+00
  17   17   17     N    7   --   1.32221757E+02  6.95913103E+00 -9.93317472E-01  4.96843210E+00
  18   18   18     N    7   --   1.52715166E+02  6.98153182E+00 -7.89038525E-01  5.03207052E+00
  19   19   19     N    7   --   1.41791495E+02  7.01440116E+00  4.95730447E-01  5.02766465E+00
  20   20   20     N    7   --   1.35531279E+02  6.89934117E+00  2.72489223E+00  4.89699722E+00
  21   21   21     N    7   --   1.41820672E+02  6.99124307E+00 -7.53007329E-03  5.03188975E+00
  22   22   22     N    7   --   1.43066575E+02  6.92552530E+00  4.33293014E-01  4.97830699E+00
  23   23   23     N    7   --   1.36862737E+02  7.01573163E+00 -4.82877542E-01  5.04660545E+00
  24   24   24     N    7   --   1.03687596E+02  7.18095971E+00 -8.27745449E-01  5.21834424E+00
  25   25   25     Cl   17  --   2.11311083E+02  1.69478509E+01 -4.92359083E+00  7.67824583E+00
  26   26   26     Cl   17  --   2.06807134E+02  1.89413968E+01 -2.19855583E+00  7.68472379E+00
  27   27   27     Cl   17  --   2.50041318E+02  1.68069141E+01  2.49042726E-01  7.57766852E+00
  28   28   28     Cl   17  --   2.37712609E+02  1.78700845E+01 -1.80980815E+00  7.57183946E+00
  29   29   29     Cl   17  --   2.37009137E+02  1.76745291E+01 -3.27554782E+00  7.57242968E+00
  30   30   30     Cl   17  --   2.54975406E+02  1.68519707E+01 -8.03520593E-02  7.58348514E+00
  31   31   31     Cl   17  --   2.51264945E+02  1.69417493E+01  1.43255539E+00  7.59454953E+00
  32   32   32     Cl   17  --   2.09322706E+02  1.80759754E+01 -1.04693363E+00  7.64548703E+00
  33   33   33     Cl   17  --   2.14306967E+02  1.74759669E+01 -4.26372115E-01  7.66172566E+00
  34   34   34     Cl   17  --   2.10049341E+02  1.73012356E+01 -2.73903185E-01  7.64430083E+00
  35   35   35     Cl   17  --   2.44576643E+02  1.67928090E+01  1.11642222E+00  7.58637608E+00
  36   36   36     Cl   17  --   2.09435667E+02  1.76686275E+01  1.04894900E+00  7.66835306E+00
  37   37   37     Se   34  --   2.68827379E+02  3.37614145E+01  1.33580916E-01  6.83806023E+00
  38   38   38     Se   34  --   2.45058826E+02  3.35162055E+01 -1.20832681E-01  6.97087208E+00
  39   39   39     Se   34  --   2.67013844E+02  3.34398849E+01 -1.00092148E+00  6.85481568E+00
  40   40   40     Se   34  --   2.34435790E+02  4.71732407E+01  2.34055294E+00  6.96494559E+00
  41   41   41     Zr   40  --   8.49770172E+01  3.78714721E+01 -1.85317835E+00  9.66661430E+00
  42   42   42     Zr   40  --   8.97090069E+01  3.79030763E+01  1.54902193E+00  9.85379721E+00
  43   43   43     Zr   40  --   8.98916599E+01  3.62967440E+01  1.28154725E+00  9.85860850E+00
  44   44   44     Zr   40  --   8.50294500E+01  3.58687318E+01  2.80433693E+00  9.66552468E+00
  45   45   45     Zr   40  --   8.85682671E+01  3.93746629E+01  6.67920929E+00  9.84741283E+00
  46   46   46     Xe   54  --   3.89956347E+02  5.16840827E+01 -3.29672809E-01  7.98847765E+00
  47   47   47     Xe   54  --   3.96069174E+02  5.17103551E+01  1.96514496E-01  7.98695589E+00
  48   48   48     Xe   54  --   3.82762608E+02  5.49575991E+01  6.56231022E+00  7.98938323E+00
  49   49   49     Xe   54  --   3.82392703E+02  5.27107073E+01  4.84262995E+00  7.98659814E+00
  50   50   50     Xe   54  --   3.76972741E+02  5.10146243E+01 -1.79933652E+00  7.98299260E+00
  51   51   51     Xe   54  --   3.92569827E+02  5.17877156E+01  3.46131775E-01  7.98215523E+00
  52   52   52     Xe   54  --   3.94833807E+02  5.32324946E+01 -1.99404357E+00  7.98412708E+00
  53   53   53     Xe   54  --   3.90083005E+02  5.34867172E+01 -5.68704930E+00  7.98066491E+00
  54   54   54     Xe   54  --   3.62932671E+02  5.29814572E+01  2.85088312E+00  7.97822758E+00
  55   55   55     Xe   54  --   3.94242975E+02  5.17698788E+01 -6.07538255E+00  7.98799122E+00
  56   56   56     Xe   54  --   3.89407705E+02  5.19907495E+01  4.06566040E+00  7.98581383E+00
  57   57   57     Xe   54  --   3.85365591E+02  5.34638225E+01  5.00727996E+00  7.99065504E+00
------------------------------------------------------------------------------------------------
  Sum                            1.22135119E+04  1.34322090E+03  2.32880382E-11  3.83999997E+02
```

critic2 took 14.8 s, reading the grids included, with 16 threads (AMD EPYC).

Then they were found with those settings in the hybrid HSE06.

```
       N       E                     dE             d eps       ncg     rms          rms(c)
DAV:   1    -0.391472545096E+03   -0.39147E+03   -0.13146E+01   544   0.985E+00    0.745E+00
DAV:   2    -0.391565225987E+03   -0.92681E-01   -0.32249E-01   592   0.169E+00    0.607E+00
DAV:   3    -0.391566634600E+03   -0.14086E-02   -0.37057E-02   624   0.551E-01    0.466E+00
DAV:   4    -0.391569666502E+03   -0.30319E-02   -0.15005E-02   592   0.283E-01    0.352E+00
DAV:   5    -0.391573480231E+03   -0.38137E-02   -0.48827E-03   480   0.178E-01    0.264E+00
DAV:   6    -0.391577240961E+03   -0.37607E-02   -0.30721E-03   384   0.144E-01    0.198E+00
DAV:   7    -0.391579081758E+03   -0.18408E-02   -0.13219E-03   336   0.105E-01    0.148E+00
DAV:   8    -0.391580334408E+03   -0.12527E-02   -0.90369E-04   336   0.110E-01    0.111E+00
DAV:   9    -0.391581374129E+03   -0.10397E-02   -0.78400E-04   336   0.969E-02    0.833E-01
DAV:  10    -0.391582072897E+03   -0.69877E-03   -0.52502E-04   288   0.878E-02    0.625E-01
DAV:  11    -0.391582627284E+03   -0.55439E-03   -0.39786E-04   288   0.737E-02    0.470E-01
DAV:  12    -0.391582872851E+03   -0.24557E-03   -0.19320E-04   272   0.598E-02    0.352E-01
DAV:  13    -0.391583038890E+03   -0.16604E-03   -0.13170E-04   272   0.491E-02    0.262E-01
DAV:  14    -0.391583149052E+03   -0.11016E-03   -0.10486E-04   272   0.434E-02
   1 F= -.39158315E+03 E0= -.39158315E+03  d E =-.139755E-48
```

```
* Integrated atomic properties
# Integrable properties 1 to 4
# Id   cp   ncp   Name  Z   mult     Volume            Pop             Lap          electrons
  1    1    1      N    7   --   1.30326959E+02  6.84979101E+00  2.41867379E-01  4.80646830E+00
  2    2    2      N    7   --   1.47092338E+02  6.98379601E+00 -1.11260622E-01  4.98287993E+00
  3    3    3      N    7   --   1.36614460E+02  7.02252222E+00 -3.83237601E-01  5.03327954E+00
  4    4    4      N    7   --   1.47208817E+02  6.97514194E+00  3.95829916E-02  4.97004687E+00
  5    5    5      N    7   --   1.49419771E+02  7.00112187E+00  7.88972121E-01  4.99020743E+00
  6    6    6      N    7   --   1.41993772E+02  6.95705414E+00 -2.13413862E+00  4.98008687E+00
  7    7    7      N    7   --   1.48378962E+02  7.02410600E+00  1.70447618E-01  5.04493522E+00
  8    8    8      N    7   --   1.03300759E+02  7.17750205E+00 -1.15158236E-01  5.12781463E+00
  9    9    9      N    7   --   1.54653266E+02  7.05349421E+00  2.05409335E-01  5.04133373E+00
  10   10   10     N    7   --   1.50777121E+02  6.99849858E+00 -2.40008082E+00  5.02350839E+00
  11   11   11     N    7   --   1.44543096E+02  6.99816195E+00 -6.77503783E-01  5.01290153E+00
  12   12   12     N    7   --   1.45723458E+02  6.97579307E+00  1.02362244E+00  4.96460704E+00
  13   13   13     N    7   --   1.56797493E+02  7.03925434E+00  2.84472962E-01  5.04803901E+00
  14   14   14     N    7   --   1.46519949E+02  6.93163819E+00 -6.05389188E-01  4.97103442E+00
  15   15   15     N    7   --   1.47273293E+02  6.95842934E+00 -5.02135945E+00  4.98962514E+00
  16   16   16     N    7   --   1.52445910E+02  6.96828067E+00 -1.50876031E+00  5.00888954E+00
  17   17   17     N    7   --   1.32480507E+02  6.95974468E+00 -1.06957784E+00  4.96885892E+00
  18   18   18     N    7   --   1.53125090E+02  6.97984070E+00 -7.17044728E-01  5.03097485E+00
  19   19   19     N    7   --   1.42145582E+02  7.01351153E+00  5.23275582E-01  5.02700703E+00
  20   20   20     N    7   --   1.35678440E+02  6.89609121E+00  2.40611310E+00  4.89414747E+00
  21   21   21     N    7   --   1.42059982E+02  6.99081777E+00 -9.85671247E-03  5.03170969E+00
  22   22   22     N    7   --   1.43226041E+02  6.92601006E+00  4.57886341E-01  4.97851456E+00
  23   23   23     N    7   --   1.37142114E+02  7.01363832E+00 -4.85924404E-01  5.04447847E+00
  24   24   24     N    7   --   1.03705177E+02  7.17661492E+00 -6.07464799E-01  5.21428447E+00
  25   25   25     Cl   17  --   2.11100500E+02  1.69557846E+01 -4.71486808E+00  7.68551105E+00
  26   26   26     Cl   17  --   2.06776499E+02  1.89492348E+01 -2.13397612E+00  7.69201077E+00
  27   27   27     Cl   17  --   2.49996831E+02  1.68196470E+01  1.45890421E-01  7.58898707E+00
  28   28   28     Cl   17  --   2.37846072E+02  1.78829581E+01 -1.34411856E+00  7.58332693E+00
  29   29   29     Cl   17  --   2.37256259E+02  1.76875147E+01 -2.90331832E+00  7.58406286E+00
  30   30   30     Cl   17  --   2.54990456E+02  1.68645326E+01 -5.64848605E-02  7.59465957E+00
  31   31   31     Cl   17  --   2.51521577E+02  1.69538721E+01  1.45272899E+00  7.60555507E+00
  32   32   32     Cl   17  --   2.09320521E+02  1.80836504E+01 -8.87331416E-01  7.65278009E+00
  33   33   33     Cl   17  --   2.14139107E+02  1.74826327E+01 -4.88003079E-01  7.66871060E+00
  34   34   34     Cl   17  --   2.10002463E+02  1.73088841E+01  1.01049306E-01  7.65167806E+00
  35   35   35     Cl   17  --   2.44837997E+02  1.68054026E+01  1.24690360E+00  7.59786519E+00
  36   36   36     Cl   17  --   2.09430234E+02  1.76752078E+01  1.05459389E+00  7.67528813E+00
  37   37   37     Se   34  --   2.69091667E+02  3.37748971E+01  8.79720877E-02  6.85124847E+00
  38   38   38     Se   34  --   2.45161552E+02  3.35296260E+01 -6.78746774E-02  6.98380225E+00
  39   39   39     Se   34  --   2.67406092E+02  3.34530129E+01 -7.37463407E-01  6.86778869E+00
  40   40   40     Se   34  --   2.34658456E+02  4.71869253E+01  1.91677039E+00  6.97818434E+00
  41   41   41     Zr   40  --   8.45323043E+01  3.78334931E+01 -2.45463476E+00  9.62813110E+00
  42   42   42     Zr   40  --   8.94200320E+01  3.78710962E+01  9.78303354E-01  9.82145621E+00
  43   43   43     Zr   40  --   8.96005342E+01  3.62644799E+01  1.08655021E+00  9.82636905E+00
  44   44   44     Zr   40  --   8.45822996E+01  3.58299307E+01  2.44503268E+00  9.62688841E+00
  45   45   45     Zr   40  --   8.82911008E+01  3.93425952E+01  6.56832486E+00  9.81499014E+00
  46   46   46     Xe   54  --   3.89418977E+02  5.16840012E+01 -4.52443068E-01  7.98831753E+00
  47   47   47     Xe   54  --   3.95582186E+02  5.17108283E+01  1.56167144E-02  7.98749159E+00
  48   48   48     Xe   54  --   3.82420080E+02  5.49575811E+01  7.06574873E+00  7.99023340E+00
  49   49   49     Xe   54  --   3.81880689E+02  5.27112422E+01  4.62963524E+00  7.98849412E+00
  50   50   50     Xe   54  --   3.76290201E+02  5.10153092E+01 -1.73424317E+00  7.98399339E+00
  51   51   51     Xe   54  --   3.91914047E+02  5.17878434E+01  2.85285957E-01  7.98298893E+00
  52   52   52     Xe   54  --   3.94203988E+02  5.32328115E+01 -1.89594953E+00  7.98441231E+00
  53   53   53     Xe   54  --   3.89314608E+02  5.34869223E+01 -5.27546824E+00  7.98218083E+00
  54   54   54     Xe   54  --   3.62116432E+02  5.29822308E+01  2.97069556E+00  7.97844782E+00
  55   55   55     Xe   54  --   3.93884795E+02  5.17703317E+01 -6.26719412E+00  7.98882440E+00
  56   56   56     Xe   54  --   3.88817714E+02  5.19919681E+01  3.93838465E+00  7.98745613E+00
  57   57   57     Xe   54  --   3.85073250E+02  5.34644863E+01  5.12899201E+00  7.99222954E+00
------------------------------------------------------------------------------------------------
  Sum                            1.22135119E+04  1.34322179E+03  3.63264974E-13  3.83999997E+02
```

The error bar is the root of the sum of the squares of the two changes in each element's mean. It covers the settings and the choice between these two functionals, and not the choice of how to divide space.

| Element | First run (e) | Lighter settings (e) | HSE06 (e) | ± |
| --- | --- | --- | --- | --- |
| Zr | +2.222 | +2.222 | +2.256 | 0.035 |
| Se | -0.908 | -0.907 | -0.920 | 0.013 |
| Xe | +0.015 | +0.015 | +0.014 | 0.001 |
| N | -0.008 | -0.008 | -0.008 | 0.000 |
| Cl | -0.622 | -0.622 | -0.632 | 0.009 |

Hirshfeld's rule divides space otherwise. It shares the density at each point among the atoms in proportion to their free, neutral densities, and usually gives smaller charges. Here it was applied to the smooth valence density of the first run.

```
* Integrated atomic properties
# Integrable properties 1 to 4
# Id   cp   ncp   Name  Z   mult     Volume            Pop             Lap          electrons
  1    1    1      N    7   --   1.35701952E+02  6.92914368E+00  2.49244749E-02  4.94058755E+00
  2    2    2      N    7   --   1.50537925E+02  6.98672200E+00  8.86351422E-03  5.00467430E+00
  3    3    3      N    7   --   1.35720734E+02  7.00150016E+00 -4.37228717E-02  5.00941136E+00
  4    4    4      N    7   --   1.49126956E+02  7.05182629E+00 -5.04329854E-03  5.01310100E+00
  5    5    5      N    7   --   1.51412756E+02  7.01868677E+00 -4.88652131E-03  5.01174028E+00
  6    6    6      N    7   --   1.46473332E+02  7.01458015E+00  1.34220853E-02  5.00786190E+00
  7    7    7      N    7   --   1.48106248E+02  6.99181715E+00 -1.30076449E-02  5.01323846E+00
  8    8    8      N    7   --   9.76327773E+01  6.96792315E+00 -4.59715559E-01  4.96248741E+00
  9    9    9      N    7   --   1.57747018E+02  7.00628180E+00  1.35678954E-03  5.02224204E+00
  10   10   10     N    7   --   1.51846251E+02  7.03754101E+00 -8.02308933E-04  5.01053852E+00
  11   11   11     N    7   --   1.46327400E+02  7.01131795E+00 -2.80771035E-02  5.01435419E+00
  12   12   12     N    7   --   1.50721351E+02  7.01130505E+00  2.11690841E-04  5.01231742E+00
  13   13   13     N    7   --   1.56409058E+02  6.99883773E+00  1.66514710E-04  5.01177056E+00
  14   14   14     N    7   --   1.51025104E+02  7.02162547E+00  1.82068714E-02  5.00731850E+00
  15   15   15     N    7   --   1.51737824E+02  7.07943687E+00  7.27169981E-03  5.01609517E+00
  16   16   16     N    7   --   1.55332277E+02  7.01676356E+00 -5.14239315E-03  5.01793680E+00
  17   17   17     N    7   --   1.36321427E+02  6.98630753E+00 -1.50164567E-02  5.00678273E+00
  18   18   18     N    7   --   1.53656382E+02  7.01684688E+00 -1.49785141E-02  5.01292407E+00
  19   19   19     N    7   --   1.43472077E+02  7.08646243E+00 -4.78154789E-02  5.00702389E+00
  20   20   20     N    7   --   1.39333004E+02  6.94366411E+00  1.82362266E-02  4.94215959E+00
  21   21   21     N    7   --   1.41954864E+02  7.00995314E+00 -3.97541195E-02  5.01392018E+00
  22   22   22     N    7   --   1.44018621E+02  7.00293315E+00 -1.09442836E-02  4.99859967E+00
  23   23   23     N    7   --   1.39311275E+02  6.98695153E+00 -1.87146368E-02  5.00912116E+00
  24   24   24     N    7   --   9.72648385E+01  6.94312852E+00 -4.66160684E-01  4.96151340E+00
  25   25   25     Cl   17  --   1.71740368E+02  1.67769531E+01 -1.20100282E+00  7.10971603E+00
  26   26   26     Cl   17  --   1.69007268E+02  1.69528125E+01 -1.20715801E+00  7.11866978E+00
  27   27   27     Cl   17  --   2.06966552E+02  1.68509704E+01 -8.50491338E-01  7.15416489E+00
  28   28   28     Cl   17  --   1.98736938E+02  1.80743238E+01 -8.44549342E-01  7.15841587E+00
  29   29   29     Cl   17  --   1.99675853E+02  1.71416782E+01 -8.25566021E-01  7.16100210E+00
  30   30   30     Cl   17  --   2.12686938E+02  1.66835673E+01 -8.17983306E-01  7.16704717E+00
  31   31   31     Cl   17  --   2.10909865E+02  1.70037179E+01 -8.30956006E-01  7.18107053E+00
  32   32   32     Cl   17  --   1.74073879E+02  1.78971070E+01 -1.14440484E+00  7.10239704E+00
  33   33   33     Cl   17  --   1.73560895E+02  1.66938364E+01 -1.17121989E+00  7.10036988E+00
  34   34   34     Cl   17  --   1.73685092E+02  1.70158719E+01 -1.13189604E+00  7.10032805E+00
  35   35   35     Cl   17  --   2.05468406E+02  1.80964538E+01 -8.64290169E-01  7.16841359E+00
  36   36   36     Cl   17  --   1.70610310E+02  1.89562287E+01 -1.21371800E+00  7.10899178E+00
  37   37   37     Se   34  --   2.27338998E+02  3.28501795E+01 -7.81028249E-01  6.22328542E+00
  38   38   38     Se   34  --   2.01772192E+02  3.57073295E+01 -1.01111980E+00  6.20564715E+00
  39   39   39     Se   34  --   2.25307144E+02  3.35102591E+01 -8.02370474E-01  6.23508149E+00
  40   40   40     Se   34  --   1.94497155E+02  3.33874354E+01 -9.87533282E-01  6.20757213E+00
  41   41   41     Zr   40  --   2.36752142E+02  4.33943099E+01  3.72334299E+00  1.15470473E+01
  42   42   42     Zr   40  --   2.20444226E+02  3.80917011E+01  3.31499549E+00  1.15894986E+01
  43   43   43     Zr   40  --   2.20097018E+02  3.80703523E+01  3.31840168E+00  1.15894010E+01
  44   44   44     Zr   40  --   2.34848610E+02  3.81847205E+01  3.72953849E+00  1.15499783E+01
  45   45   45     Zr   40  --   2.07589593E+02  3.81148592E+01  2.88940220E+00  1.15843256E+01
  46   46   46     Xe   54  --   3.85643789E+02  5.30095208E+01  8.18257278E-03  7.98107690E+00
  47   47   47     Xe   54  --   3.88309886E+02  5.22942456E+01 -1.43137141E-02  7.97331542E+00
  48   48   48     Xe   54  --   3.79571766E+02  5.20566523E+01  4.66227649E-03  7.98332786E+00
  49   49   49     Xe   54  --   3.73563735E+02  5.38787441E+01 -3.73480379E-02  7.96277271E+00
  50   50   50     Xe   54  --   3.68037199E+02  5.17853597E+01 -3.16327139E-02  7.95816998E+00
  51   51   51     Xe   54  --   3.85264948E+02  5.32993320E+01 -1.24455499E-03  7.96634968E+00
  52   52   52     Xe   54  --   3.87728055E+02  5.21352815E+01  4.27073911E-03  7.97210488E+00
  53   53   53     Xe   54  --   3.79059829E+02  5.19394864E+01 -2.61064831E-02  7.95417398E+00
  54   54   54     Xe   54  --   3.53641328E+02  5.24936784E+01 -2.29972585E-02  7.94978960E+00
  55   55   55     Xe   54  --   3.87810591E+02  5.34716328E+01 -1.45018687E-02  7.97382496E+00
  56   56   56     Xe   54  --   3.79128496E+02  5.37916986E+01 -4.85496904E-02  7.96009463E+00
  57   57   57     Xe   54  --   3.78791362E+02  5.21844832E+01 -2.96925071E-02  7.97485452E+00
------------------------------------------------------------------------------------------------
  Sum                            1.22135119E+04  1.33991634E+03 -1.39367611E-10  3.83999999E+02
```

critic2 took 31.9 s, reading the grids included, with 16 threads (AMD EPYC).

| Element | Valence | Mean N | Hirshfeld charge (e) | Bader charge (e) |
| --- | --- | --- | --- | --- |
| Zr | 12 | 11.572 | +0.428 | +2.222 |
| Se | 6 | 6.218 | -0.218 | -0.908 |
| Xe | 8 | 7.967 | +0.033 | +0.015 |
| N | 5 | 5.001 | -0.001 | -0.008 |
| Cl | 7 | 7.136 | -0.136 | -0.622 |

The nominal charges are oxidation states that were assumed with the composition, and not calculated, so they need not be this structure's. Against them the mean Bader charges are Zr +2.22 for +4 (56%), Se -0.91 for +4 (the opposite sign), Xe +0.01 for +4 (0%), N -0.01 for -3 (0%) and Cl -0.62 for -1 (62%).

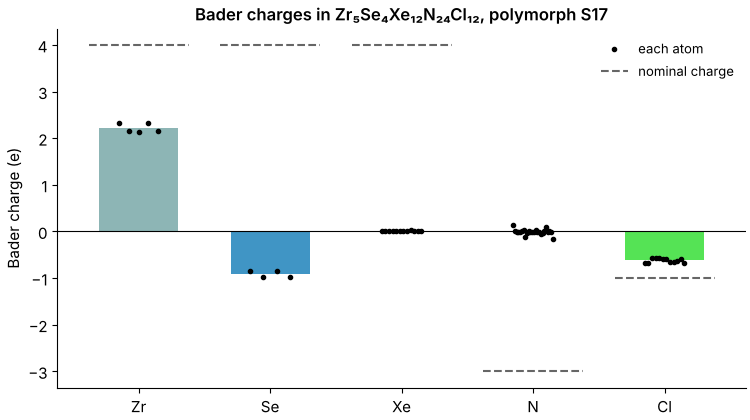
The Bader charge of each atom (dots) and each element's mean (bars), with the assumed nominal charges (dashed).

Neighbours are pairs with no third atom in the sphere that they span, and within 1.2 times either atom's nearest distance, with each distance scaled by the two covalent radii. A contact with under a fifth of the density of the densest one between the same elements is left out, as is one whose line dips twice. Along each pair's straight line the density of all electrons was interpolated, and its least value found. That lies close to the bond critical point of an unbent bond. It is low where closed shells touch, and higher where electrons are shared. Its place divides the distance into two radii.

| Pair | Distance (Å) | In the cell | Least density (e/Å³) | First radius (Å) | Second radius (Å) |
| --- | --- | --- | --- | --- | --- |
| N1–N24 | 1.097 | 1 | 4.784 | 0.54 | 0.56 |
| N2–N21 | 1.097 | 1 | 4.812 | 0.55 | 0.55 |
| N12–N13 | 1.097 | 1 | 4.816 | 0.55 | 0.55 |
| N14–N9 | 1.097 | 1 | 4.814 | 0.55 | 0.55 |
| N17–N7 | 1.097 | 1 | 4.814 | 0.55 | 0.55 |
| N18–N6 | 1.097 | 1 | 4.816 | 0.55 | 0.55 |
| N20–N8 | 1.097 | 1 | 4.785 | 0.54 | 0.56 |
| N22–N3 | 1.097 | 1 | 4.816 | 0.55 | 0.55 |
| N10–N15 | 1.098 | 1 | 4.813 | 0.55 | 0.55 |
| N11–N16 | 1.098 | 1 | 4.813 | 0.55 | 0.55 |
| N19–N5 | 1.098 | 1 | 4.814 | 0.55 | 0.55 |
| N23–N4 | 1.098 | 1 | 4.814 | 0.55 | 0.55 |
| Zr1–Cl4 | 2.339 | 1 | 0.638 | 1.12 | 1.22 |
| Zr4–Cl11 | 2.341 | 1 | 0.630 | 1.12 | 1.22 |
| Zr1–Cl3 | 2.342 | 1 | 0.630 | 1.12 | 1.22 |
| Zr4–Cl5 | 2.342 | 1 | 0.634 | 1.12 | 1.22 |
| Zr4–Cl6 | 2.351 | 1 | 0.619 | 1.13 | 1.22 |
| Zr1–Cl7 | 2.354 | 1 | 0.615 | 1.13 | 1.22 |
| Zr2–Cl10 | 2.452 | 1 | 0.496 | 1.18 | 1.28 |
| Zr3–Cl8 | 2.457 | 1 | 0.491 | 1.18 | 1.28 |
| Zr5–Cl2 | 2.515 | 1 | 0.433 | 1.21 | 1.31 |
| Zr5–Cl1 | 2.519 | 1 | 0.431 | 1.21 | 1.31 |
| Zr2–Cl12 | 2.548 | 1 | 0.397 | 1.22 | 1.32 |
| Zr3–Cl9 | 2.550 | 1 | 0.394 | 1.22 | 1.33 |
| Zr3–Cl12 | 2.611 | 1 | 0.349 | 1.25 | 1.36 |
| Zr2–Cl9 | 2.615 | 1 | 0.346 | 1.26 | 1.36 |
| Zr1–Cl1 | 2.677 | 1 | 0.299 | 1.28 | 1.39 |
| Zr4–Cl2 | 2.680 | 1 | 0.297 | 1.29 | 1.39 |
| Zr4–Cl8 | 2.721 | 1 | 0.269 | 1.28 | 1.44 |
| Zr1–Cl10 | 2.729 | 1 | 0.264 | 1.28 | 1.45 |
| Zr3–Se1 | 2.451 | 1 | 0.615 | 1.18 | 1.27 |
| Zr2–Se3 | 2.456 | 1 | 0.609 | 1.18 | 1.28 |
| Zr2–Se4 | 2.578 | 1 | 0.492 | 1.24 | 1.34 |
| Zr3–Se2 | 2.580 | 1 | 0.489 | 1.24 | 1.34 |
| Zr5–Se3 | 2.660 | 1 | 0.409 | 1.28 | 1.38 |
| Zr5–Se1 | 2.667 | 1 | 0.405 | 1.28 | 1.39 |
| Zr5–Se4 | 2.694 | 1 | 0.393 | 1.27 | 1.43 |
| Zr5–Se2 | 2.698 | 1 | 0.390 | 1.27 | 1.43 |
| Zr1–Se4 | 2.861 | 1 | 0.276 | 1.34 | 1.52 |
| Zr4–Se2 | 2.876 | 1 | 0.268 | 1.35 | 1.52 |
| Zr3–Zr5 | 3.586 | 1 | 0.157 | 1.97 | 1.61 |
| Zr2–Zr5 | 3.591 | 1 | 0.158 | 1.98 | 1.62 |
| Se3–Xe11 | 3.880 | 1 | 0.046 | 1.86 | 2.02 |
| Se4–Xe5 | 3.880 | 1 | 0.047 | 1.86 | 2.02 |
| Se1–Xe4 | 4.001 | 1 | 0.039 | 1.96 | 2.04 |
| Se2–Xe11 | 4.090 | 1 | 0.032 | 1.96 | 2.13 |
| Se4–Xe12 | 4.090 | 1 | 0.033 | 2.00 | 2.09 |
| Se3–Xe8 | 4.253 | 1 | 0.025 | 2.08 | 2.17 |
| Xe7–Cl4 | 3.785 | 1 | 0.042 | 2.01 | 1.78 |
| Xe9–Cl2 | 3.788 | 1 | 0.044 | 2.01 | 1.78 |
| Xe9–Cl12 | 3.810 | 1 | 0.042 | 2.02 | 1.79 |
| Xe9–Cl11 | 3.823 | 1 | 0.042 | 1.99 | 1.84 |
| Xe10–Cl1 | 3.861 | 1 | 0.038 | 2.05 | 1.81 |
| Xe6–Cl10 | 3.923 | 1 | 0.033 | 2.08 | 1.84 |
| Xe5–Cl7 | 3.929 | 1 | 0.035 | 2.08 | 1.85 |
| Xe8–Cl9 | 3.939 | 1 | 0.034 | 2.09 | 1.85 |
| Xe12–Cl12 | 3.942 | 1 | 0.032 | 2.09 | 1.85 |
| Xe2–Cl2 | 3.967 | 1 | 0.031 | 2.10 | 1.86 |
| Xe7–Cl11 | 3.974 | 1 | 0.030 | 2.11 | 1.87 |
| Xe11–Cl11 | 3.979 | 1 | 0.031 | 2.11 | 1.87 |
| Xe4–Cl12 | 4.009 | 1 | 0.029 | 2.12 | 1.88 |
| Xe1–Cl5 | 4.010 | 1 | 0.028 | 2.13 | 1.88 |
| Xe10–Cl10 | 4.022 | 1 | 0.028 | 2.13 | 1.89 |
| Xe12–Cl2 | 4.026 | 1 | 0.027 | 2.13 | 1.89 |
| Xe3–Cl8 | 4.032 | 1 | 0.026 | 2.14 | 1.90 |
| Xe1–Cl7 | 4.085 | 1 | 0.024 | 2.17 | 1.92 |
| Xe2–Cl8 | 4.122 | 1 | 0.023 | 2.18 | 1.94 |
| Xe9–Cl8 | 4.197 | 1 | 0.021 | 2.22 | 1.97 |
| Xe9–Cl5 | 4.231 | 1 | 0.021 | 2.20 | 2.03 |
| Xe9–Cl7 | 4.239 | 1 | 0.018 | 2.25 | 1.99 |
| Xe9–N4 | 3.651 | 1 | 0.034 | 2.04 | 1.61 |
| Xe9–N17 | 3.685 | 1 | 0.034 | 2.06 | 1.62 |
| Xe4–N5 | 3.710 | 1 | 0.031 | 2.08 | 1.63 |
| Xe8–N16 | 3.757 | 1 | 0.029 | 2.10 | 1.65 |
| Xe6–N23 | 3.782 | 1 | 0.026 | 2.12 | 1.66 |
| Xe6–N9 | 3.807 | 1 | 0.025 | 2.13 | 1.68 |
| Xe12–Xe2 | 4.008 | 1 | 0.045 | 2.00 | 2.00 |
| Xe2–Xe3 | 4.026 | 1 | 0.043 | 2.01 | 2.01 |
| Xe11–Xe5 | 4.105 | 1 | 0.037 | 2.05 | 2.05 |
| Xe12–Xe4 | 4.144 | 1 | 0.035 | 2.07 | 2.07 |
| Xe1–Xe9 | 4.149 | 1 | 0.034 | 2.07 | 2.07 |
| Xe3–Xe9 | 4.149 | 1 | 0.035 | 2.07 | 2.07 |
| Xe1–Xe3 | 4.152 | 1 | 0.035 | 2.08 | 2.08 |
| Xe1–Xe11 | 4.167 | 1 | 0.034 | 2.08 | 2.08 |
| Xe11–Xe8 | 4.193 | 1 | 0.032 | 2.10 | 2.10 |
| Xe1–Xe2 | 4.202 | 1 | 0.032 | 2.10 | 2.10 |
| Xe5–Xe7 | 4.207 | 1 | 0.032 | 2.10 | 2.10 |
| Xe2–Xe6 | 4.227 | 1 | 0.030 | 2.11 | 2.11 |
| Xe3–Xe8 | 4.242 | 1 | 0.029 | 2.12 | 2.12 |
| Xe4–Xe7 | 4.253 | 1 | 0.029 | 2.13 | 2.13 |
| Xe12–Xe3 | 4.254 | 1 | 0.029 | 2.13 | 2.13 |
| Xe1–Xe5 | 4.256 | 1 | 0.029 | 2.13 | 2.13 |
| Xe10–Xe3 | 4.260 | 1 | 0.029 | 2.13 | 2.13 |
| Xe10–Xe6 | 4.281 | 1 | 0.028 | 2.14 | 2.14 |
| Xe2–Xe4 | 4.288 | 1 | 0.027 | 2.14 | 2.14 |
| Xe12–Xe5 | 4.309 | 1 | 0.027 | 2.15 | 2.15 |
| Xe10–Xe12 | 4.372 | 1 | 0.023 | 2.19 | 2.19 |
| Xe1–Xe10 | 4.385 | 1 | 0.023 | 2.19 | 2.19 |
| Xe4–Xe6 | 4.394 | 1 | 0.022 | 2.20 | 2.20 |
| Xe12–Xe7 | 4.394 | 1 | 0.023 | 2.20 | 2.20 |
| Xe4–Xe5 | 4.397 | 1 | 0.023 | 2.20 | 2.20 |
| Xe11–Xe7 | 4.406 | 1 | 0.022 | 2.20 | 2.20 |
| Xe6–Xe8 | 4.409 | 1 | 0.022 | 2.20 | 2.20 |
| Xe10–Xe7 | 4.415 | 1 | 0.022 | 2.21 | 2.21 |
| Xe10–Xe11 | 4.426 | 1 | 0.021 | 2.21 | 2.21 |
| Xe6–Xe7 | 4.435 | 1 | 0.021 | 2.22 | 2.22 |
| Xe3–Xe4 | 4.478 | 1 | 0.020 | 2.24 | 2.24 |
| Xe10–Xe8 | 4.524 | 1 | 0.018 | 2.26 | 2.26 |
| Xe3–Xe6 | 4.546 | 1 | 0.017 | 2.27 | 2.27 |

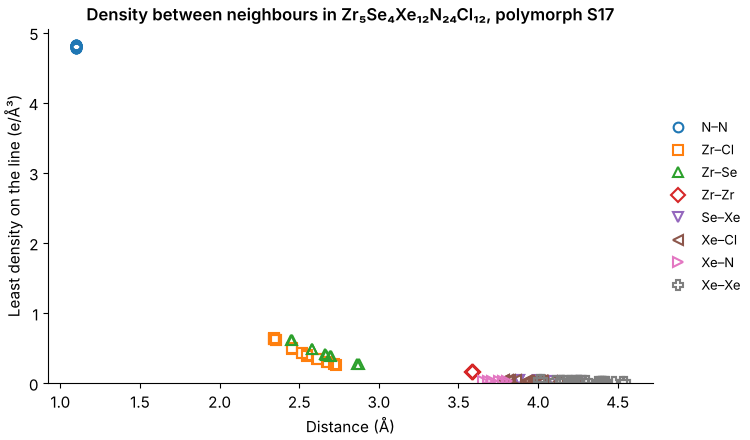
The least electron density on the straight line between each pair of neighbours, against their distance.

This is the density in e/Å³ along the densest contact of each pair of elements, against the share of the way from the first atom to the second.

| Share | N–N, 1.10 Å | Zr–Cl, 2.34 Å | Zr–Se, 2.45 Å | Zr–Zr, 3.59 Å | Se–Xe, 3.88 Å | Xe–Cl, 3.79 Å | Xe–N, 3.68 Å | Xe–Xe, 4.01 Å |
| --- | --- | --- | --- | --- | --- | --- | --- | --- |
| 0.15 | 23.8 | 20.2 | 16.1 | 4.82 | 2.76 | 6.29 | 7.19 | 4.77 |
| 0.20 | 9.46 | 6.6 | 5.83 | 2.2 | 1.07 | 1.78 | 1.97 | 1.48 |
| 0.25 | 6.05 | 4.03 | 3.56 | 0.862 | 0.575 | 0.906 | 0.983 | 0.766 |
| 0.30 | 5.25 | 2.46 | 2.11 | 0.365 | 0.304 | 0.501 | 0.556 | 0.404 |
| 0.35 | 5.03 | 1.44 | 1.24 | 0.217 | 0.158 | 0.264 | 0.301 | 0.204 |
| 0.40 | 4.92 | 0.899 | 0.805 | 0.176 | 0.0842 | 0.137 | 0.159 | 0.103 |
| 0.45 | 4.84 | 0.673 | 0.639 | 0.164 | 0.0526 | 0.0734 | 0.0836 | 0.0575 |
| 0.50 | 4.82 | 0.644 | 0.619 | 0.16 | 0.048 | 0.0472 | 0.0473 | 0.0446 |
| 0.55 | 4.84 | 0.743 | 0.683 | 0.158 | 0.0682 | 0.0463 | 0.0345 | 0.057 |
| 0.60 | 4.92 | 0.944 | 0.811 | 0.164 | 0.124 | 0.0727 | 0.0402 | 0.102 |
| 0.65 | 5.03 | 1.24 | 1 | 0.204 | 0.239 | 0.144 | 0.0711 | 0.203 |
| 0.70 | 5.25 | 1.62 | 1.33 | 0.358 | 0.459 | 0.306 | 0.151 | 0.402 |
| 0.75 | 6.05 | 2 | 2.23 | 0.867 | 0.845 | 0.642 | 0.334 | 0.764 |
| 0.80 | 9.47 | 2.6 | 6.15 | 2.21 | 1.64 | 1.24 | 0.757 | 1.48 |
| 0.85 | 23.8 | 7.26 | 24.1 | 4.82 | 5.59 | 1.97 | 1.61 | 4.77 |

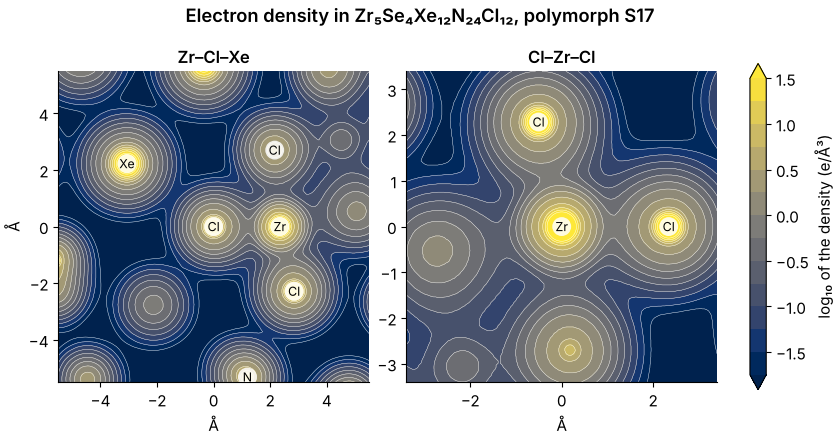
The density of all electrons in planes through Zr–Cl–Xe and Cl–Zr–Cl, with contours a quarter of a decade apart. Atoms within 0.35 Å of a plane are labelled.

The electron localisation function, ELF, is near 1 where electrons pair, 0.5 in a uniform gas, and near 0 between closed shells. It was found from the smooth valence orbitals on a grid of 64×80×90 points, so it is only qualitative near a nucleus, and means nothing inside the cores. These are its values along the same lines.

| Share | N–N | Zr–Cl | Zr–Se | Zr–Zr | Se–Xe | Xe–Cl | Xe–N | Xe–Xe |
| --- | --- | --- | --- | --- | --- | --- | --- | --- |
| 0.25 | 0.51 | 0.86 | 0.83 | 0.47 | 0.90 | 0.90 | 0.90 | 0.90 |
| 0.30 | 0.66 | 0.80 | 0.74 | 0.14 | 0.86 | 0.88 | 0.89 | 0.86 |
| 0.35 | 0.77 | 0.61 | 0.54 | 0.09 | 0.72 | 0.82 | 0.84 | 0.77 |
| 0.40 | 0.83 | 0.38 | 0.36 | 0.14 | 0.32 | 0.64 | 0.74 | 0.46 |
| 0.45 | 0.86 | 0.28 | 0.36 | 0.23 | 0.06 | 0.22 | 0.43 | 0.09 |
| 0.50 | 0.87 | 0.39 | 0.51 | 0.26 | 0.04 | 0.04 | 0.08 | 0.03 |
| 0.55 | 0.86 | 0.60 | 0.68 | 0.22 | 0.16 | 0.03 | 0.02 | 0.08 |
| 0.60 | 0.83 | 0.77 | 0.79 | 0.13 | 0.56 | 0.16 | 0.03 | 0.45 |
| 0.65 | 0.77 | 0.83 | 0.82 | 0.09 | 0.79 | 0.58 | 0.15 | 0.76 |
| 0.70 | 0.66 | 0.84 | 0.81 | 0.16 | 0.87 | 0.81 | 0.45 | 0.86 |
| 0.75 | 0.51 | 0.80 | 0.77 | 0.52 | 0.90 | 0.88 | 0.62 | 0.90 |

| Pair | Mean ELF where the density is least |
| --- | --- |
| N–N | 0.87 |
| Zr–Cl | 0.25 |
| Zr–Se | 0.38 |
| Zr–Zr | 0.22 |
| Se–Xe | 0.03 |
| Xe–Cl | 0.02 |
| Xe–N | 0.01 |
| Xe–Xe | 0.02 |

Its maxima above 0.6 that lie over 0.45 Å from every nucleus mark bonding pairs, lone pairs, or the closed outer shell of an anion or a cation. One this close to a heavy atom can lie inside its core. In a void with almost no density the function is unreliable. Those over 0.5 Å beyond the nearest atom's covalent radius aren't listed. This is the highest beside each site.

| Nearest site | ELF | Fractional position | Distance (Å) | Next nearest | Its distance (Å) |
| --- | --- | --- | --- | --- | --- |
| N20 | 0.97 | 0.953 0.238 0.444 | 0.71 | N8 | 1.80 |
| N1 | 0.97 | 0.953 0.550 0.067 | 0.70 | N24 | 1.79 |
| N14 | 0.97 | 0.281 0.525 0.578 | 0.74 | N9 | 1.83 |
| N6 | 0.97 | 0.031 0.525 0.622 | 0.74 | N18 | 1.83 |
| N2 | 0.97 | 0.375 0.400 0.678 | 0.67 | N21 | 1.77 |
| N22 | 0.97 | 0.203 0.600 0.411 | 0.68 | N3 | 1.77 |
| N17 | 0.97 | 0.109 0.262 0.111 | 0.71 | N7 | 1.80 |
| N5 | 0.97 | 0.250 0.588 0.778 | 0.73 | N19 | 1.82 |
| N18 | 0.97 | 0.969 0.350 0.656 | 0.77 | N6 | 1.86 |
| N12 | 0.97 | 0.203 0.225 0.911 | 0.66 | N13 | 1.75 |
| N16 | 0.97 | 0.328 0.062 0.689 | 0.72 | N11 | 1.82 |
| N13 | 0.97 | 0.312 0.350 0.844 | 0.75 | N12 | 1.84 |
| N11 | 0.97 | 0.266 0.900 0.522 | 0.66 | N16 | 1.75 |
| N9 | 0.97 | 0.359 0.738 0.633 | 0.79 | N14 | 1.88 |
| N15 | 0.97 | 0.875 0.300 0.867 | 0.68 | N10 | 1.77 |
| N19 | 0.97 | 0.328 0.612 0.956 | 0.66 | N5 | 1.75 |
| N23 | 0.97 | 0.797 0.525 0.400 | 0.73 | N4 | 1.83 |
| N4 | 0.97 | 0.953 0.388 0.389 | 0.70 | N23 | 1.79 |
| N10 | 0.97 | 0.031 0.462 0.889 | 0.72 | N15 | 1.81 |
| N7 | 0.97 | 0.984 0.425 0.122 | 0.76 | N17 | 1.86 |
| N21 | 0.97 | 0.203 0.250 0.556 | 0.71 | N2 | 1.80 |
| N3 | 0.97 | 0.047 0.625 0.278 | 0.74 | N22 | 1.83 |
| N8 | 0.96 | 0.047 0.088 0.322 | 0.66 | N20 | 1.75 |
| N24 | 0.96 | 0.844 0.700 0.178 | 0.69 | N1 | 1.78 |
| Se4 | 0.92 | 0.547 0.688 0.067 | 0.90 | N19 | 2.93 |
| Se2 | 0.92 | 0.344 0.100 0.444 | 0.94 | N21 | 2.89 |
| Se1 | 0.91 | 0.203 0.725 0.089 | 0.87 | N19 | 2.93 |
| Se3 | 0.91 | 0.703 0.062 0.411 | 0.85 | Zr2 | 3.18 |
| Cl1 | 0.91 | 0.359 0.762 0.367 | 0.78 | N22 | 2.88 |
| Cl10 | 0.91 | 0.797 0.675 0.367 | 0.78 | N23 | 2.76 |
| Cl8 | 0.90 | 0.094 0.100 0.133 | 0.79 | N17 | 2.89 |
| Cl9 | 0.90 | 0.047 0.838 0.378 | 0.76 | N3 | 2.77 |
| Cl12 | 0.90 | 0.844 0.925 0.111 | 0.81 | Zr2 | 3.08 |
| Xe8 | 0.90 | 0.016 0.038 0.633 | 0.97 | N16 | 3.18 |
| Xe7 | 0.90 | 0.578 0.512 0.589 | 0.95 | N14 | 3.14 |
| Xe5 | 0.90 | 0.562 0.462 0.911 | 0.96 | N13 | 3.27 |
| Xe6 | 0.90 | 0.031 0.712 0.633 | 0.95 | N6 | 3.12 |
| Cl2 | 0.90 | 0.531 0.025 0.133 | 0.77 | Zr4 | 3.00 |
| Xe9 | 0.90 | 0.703 0.200 0.167 | 0.93 | Cl11 | 3.20 |
| Xe4 | 0.90 | 0.047 0.675 0.867 | 0.94 | N5 | 2.77 |
| Xe2 | 0.90 | 0.359 0.975 0.911 | 0.96 | Cl2 | 3.35 |
| Xe12 | 0.90 | 0.609 0.900 0.911 | 0.95 | Xe2 | 3.57 |
| Xe10 | 0.90 | 0.578 0.812 0.578 | 0.94 | Cl1 | 3.25 |
| Xe1 | 0.90 | 0.500 0.200 0.900 | 0.95 | N13 | 2.93 |
| Xe3 | 0.90 | 0.000 0.100 0.922 | 0.95 | N17 | 2.99 |
| Xe11 | 0.90 | 0.656 0.238 0.578 | 0.96 | Cl11 | 3.17 |
| Zr3 | 0.90 | 0.094 0.988 0.267 | 0.61 | N8 | 2.04 |
| Zr4 | 0.90 | 0.328 0.175 0.233 | 0.61 | Cl8 | 2.15 |
| Zr2 | 0.90 | 0.797 0.788 0.244 | 0.60 | N24 | 2.04 |
| Zr1 | 0.90 | 0.484 0.625 0.267 | 0.61 | Cl1 | 2.10 |
| Cl4 | 0.90 | 0.469 0.562 0.422 | 0.77 | Zr1 | 2.94 |
| Cl5 | 0.90 | 0.344 0.225 0.078 | 0.81 | Zr4 | 2.88 |

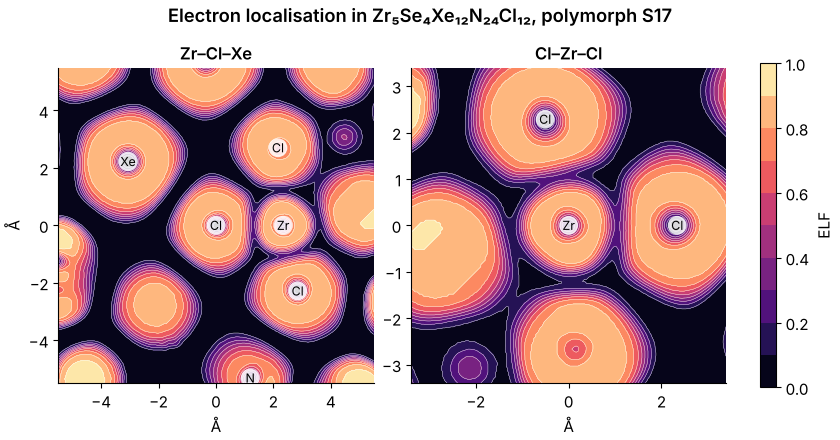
The electron localisation function of the valence electrons in planes through Zr–Cl–Xe and Cl–Zr–Cl. Atoms within 0.35 Å of a plane are labelled, and values inside their cores mean nothing. Any specks or ragged edges where the density is low are numerical noise.

VASP averages an electron's electrostatic energy in the smooth density over a small sphere round each nucleus. Between atoms of one element, a lower energy tends to bind the core electrons more tightly. It isn't a core level, which also feels exchange and correlation, and the true shape of the atom's own shells inside its sphere. So calculated core levels can split by more or less. These are VASP's values in eV, with the atoms in order of atomic number.

```
 average (electrostatic) potential at core
       1-129.7031       2-128.5622       3-128.5839       4-128.4907       5-128.5320
       6-128.6042       7-128.4519       8-129.8913       9-128.3467      10-128.6061
      11-128.6425      12-128.4927      13-128.4949      14-128.3457      15-128.6072
      16-128.6404      17-128.4557      18-128.6001      19-128.5369      20-129.7153
      21-128.5691      22-128.5723      23-128.4912      24-129.8886      25-154.2853
      26-154.3001      27-153.6875      28-153.5782      29-153.5819      30-153.6091
      31-153.6237      32-154.5187      33-154.8373      34-154.5358      35-153.6861
      36-154.8481      37 -62.0319      38 -62.3503      39 -62.0651      40 -62.3551
      41-115.5918      42-115.6433      43-115.6198      44-115.5953      45-115.7251
      46 -61.0010      47 -61.0895      48 -61.1128      49 -61.2947      50 -61.1915
      51 -61.1981      52 -61.0593      53 -61.3102      54 -61.1346      55 -61.1091
      56 -61.1604      57 -61.2340
```

| Site | Energy at the core (eV) | Below the element's mean (eV) | Madelung potential of the Bader charges (V) | Of the nominal charges (V) |
| --- | --- | --- | --- | --- |
| Zr1 | -115.592 | -0.04 | -14.98 | -22.56 |
| Zr2 | -115.643 | +0.01 | -11.89 | +10.85 |
| Zr3 | -115.620 | -0.02 | -11.86 | +6.11 |
| Zr4 | -115.595 | -0.04 | -15.02 | -13.71 |
| Zr5 | -115.725 | +0.09 | -11.63 | +39.49 |
| Se1 | -62.032 | -0.17 | +11.06 | +9.37 |
| Se2 | -62.350 | +0.15 | +13.12 | +9.03 |
| Se3 | -62.065 | -0.14 | +11.20 | +25.43 |
| Se4 | -62.355 | +0.15 | +13.20 | +20.75 |
| Xe1 | -61.001 | -0.16 | -1.45 | -8.86 |
| Xe2 | -61.090 | -0.07 | -1.10 | -1.29 |
| Xe3 | -61.113 | -0.05 | -1.14 | +1.53 |
| Xe4 | -61.295 | +0.14 | -0.82 | -10.79 |
| Xe5 | -61.191 | +0.03 | -1.11 | -24.21 |
| Xe6 | -61.198 | +0.04 | -1.17 | -26.43 |
| Xe7 | -61.059 | -0.10 | -1.54 | -26.58 |
| Xe8 | -61.310 | +0.15 | -0.89 | -27.43 |
| Xe9 | -61.135 | -0.02 | -0.94 | -17.32 |
| Xe10 | -61.109 | -0.05 | -0.97 | +3.49 |
| Xe11 | -61.160 | 0.00 | -1.31 | -12.61 |
| Xe12 | -61.234 | +0.08 | -0.97 | +14.91 |
| N1 | -129.703 | +0.96 | -1.53 | -25.23 |
| N2 | -128.562 | -0.18 | – | -45.95 |
| N3 | -128.584 | -0.16 | -0.50 | -48.23 |
| N4 | -128.491 | -0.25 | -1.23 | -51.94 |
| N5 | -128.532 | -0.21 | -1.07 | -32.02 |
| N6 | -128.604 | -0.14 | -1.53 | -52.10 |
| N7 | -128.452 | -0.29 | -1.96 | -51.02 |
| N8 | -129.891 | +1.15 | +4.18 | -6.54 |
| N9 | -128.347 | -0.40 | -0.96 | -28.81 |
| N10 | -128.606 | -0.14 | -1.34 | -46.00 |
| N11 | -128.643 | -0.10 | -0.84 | -6.17 |
| N12 | -128.493 | -0.25 | -1.56 | -34.43 |
| N13 | -128.495 | -0.25 | -1.57 | -41.18 |
| N14 | -128.346 | -0.40 | -2.00 | -46.57 |
| N15 | -128.607 | -0.14 | -1.03 | -33.10 |
| N16 | -128.640 | -0.10 | -1.19 | -5.72 |
| N17 | -128.456 | -0.29 | -0.73 | -39.62 |
| N18 | -128.600 | -0.14 | -0.88 | -50.72 |
| N19 | -128.537 | -0.21 | -1.42 | -17.65 |
| N20 | -129.715 | +0.97 | -1.30 | -25.77 |
| N21 | -128.569 | -0.17 | -1.02 | -46.03 |
| N22 | -128.572 | -0.17 | -1.23 | -51.80 |
| N23 | -128.491 | -0.25 | -1.39 | -40.27 |
| N24 | -129.889 | +1.15 | +4.63 | -6.14 |
| Cl1 | -154.285 | +0.19 | +9.84 | +32.87 |
| Cl2 | -154.300 | +0.21 | +9.91 | +61.89 |
| Cl3 | -153.688 | -0.40 | +6.26 | -11.76 |
| Cl4 | -153.578 | -0.51 | +6.16 | -5.36 |
| Cl5 | -153.582 | -0.51 | +6.13 | +9.31 |
| Cl6 | -153.609 | -0.48 | +6.36 | -21.93 |
| Cl7 | -153.624 | -0.47 | +6.51 | +0.84 |
| Cl8 | -154.519 | +0.43 | +9.36 | +32.46 |
| Cl9 | -154.837 | +0.75 | +9.73 | +19.09 |
| Cl10 | -154.536 | +0.44 | +9.40 | +21.75 |
| Cl11 | -153.686 | -0.40 | +6.35 | +17.10 |
| Cl12 | -154.848 | +0.76 | +9.84 | +45.46 |

The Madelung potentials are Ewald sums over point charges at the other nuclei. A higher one binds electrons more tightly, but it leaves out the atom's own charge and the shapes of its neighbours, so it need not follow small shifts. Their energy, E = ½ Σ qV, is -2.22 eV per atom with the Bader charges and 18.37 with the nominal ones.

## Optical properties of Zr5Se4Xe12N24Cl12 in polymorph S17

It is one ordered structure, in space group P1.

#### Set-up

The cell has 57 atoms, and these vectors in Å, which fix the axes x, y and z and all fractional coordinates: a₁ = (10.5017, 0.0009, 0.0095); a₂ = (-1.0480, 13.1649, 0.0139); a₃ = (-1.9435, -5.9340, 13.0823). The ground state is that of r²SCAN+rVV10 in VASP, at 600 eV on a 2×2×2 mesh, with 384 valence electrons.

```
       N       E                     dE             d eps       ncg     rms          rms(c)
DAV:   1    -0.784950262303E+03   -0.78495E+03   -0.12420E+01  4710   0.124E+01    0.392E+00
DAV:   2    -0.784639299150E+03    0.31096E+00   -0.84347E-01  5475   0.286E+00    0.237E+00
DAV:   3    -0.784636508652E+03    0.27905E-02   -0.17336E-01  5655   0.104E+00    0.128E+00
DAV:   4    -0.784634351972E+03    0.21567E-02   -0.38104E-02  6045   0.526E-01    0.293E-01
DAV:   5    -0.784633889184E+03    0.46279E-03   -0.98268E-03  5700   0.228E-01    0.144E-01
DAV:   6    -0.784633564551E+03    0.32463E-03   -0.12721E-03  5550   0.958E-02    0.861E-02
DAV:   7    -0.784633143089E+03    0.42146E-03   -0.45601E-04  5205   0.789E-02    0.207E-02
DAV:   8    -0.784633079940E+03    0.63149E-04   -0.34278E-04  5175   0.399E-02    0.227E-02
DAV:   9    -0.784633047773E+03    0.32167E-04   -0.96194E-05  4680   0.282E-02    0.110E-02
DAV:  10    -0.784633010116E+03    0.37656E-04   -0.44808E-05  4080   0.326E-02    0.662E-03
DAV:  11    -0.784633013940E+03   -0.38233E-05   -0.78833E-05  4095   0.183E-02
   1 F= -.78463301E+03 E0= -.78463301E+03  d E =-.654548E-24
```

Its density was then held while many empty bands were found on other meshes. ε₂ is the sum of the squared dipoles of all the vertical transitions at each energy, integrated by tetrahedra, and ε₁ follows from it by the Kramers–Kronig relation. This treats electrons and holes as independent, so it has no excitons, no local fields and no transitions that need a phonon. These are the optical run's main settings.

```
ENCUT = 600
NBANDS = 683
ISMEAR = -5
SIGMA = 0.03
METAGGA = R2SCAN
LUSE_VDW = True
BPARAM = 11.95
CPARAM = 0.0093
ICHARG = 11
LOPTICS = True
OMEGAMAX = 120
NEDOS = 12001
CSHIFT = 1e-06
```

#### Convergence

On the 2×2×2 mesh VASP's real part begins with the static tensor:

```
  frequency dependent      REAL DIELECTRIC FUNCTION (independent particle, no local field effects) density-density
     E(ev)        X           Y           Z          XY          YZ          ZX
    0.000000    3.264336    3.033141    2.986481   -0.101034    0.079878    0.024090
```

On the 3×2×2 mesh VASP's real part begins with the static tensor:

```
  frequency dependent      REAL DIELECTRIC FUNCTION (independent particle, no local field effects) density-density
     E(ev)        X           Y           Z          XY          YZ          ZX
    0.000000    3.299543    3.079987    3.017622   -0.098839    0.080288    0.021630
```

| Mesh | Distinct points | Bands | Complete to (eV) | Least direct gap (eV) | ε₁(0) along x | Along y | Along z | Mean |
| --- | --- | --- | --- | --- | --- | --- | --- | --- |
| 2×2×2 | 8 | 720 | 25.12 | 2.128 | 3.264 | 3.033 | 2.986 | 3.095 |
| 3×2×2 | 8 | 720 | 25.12 | 2.168 | 3.300 | 3.080 | 3.018 | 3.132 |

A run is complete up to its top band's lowest level, measured from the valence top. VASP rounds the number of bands up to suit its processors, so two meshes can have unlike numbers. The finer mesh is the one used from here on. As a check, the static limit was also summed directly from the dipoles at the mesh's points, as ε = 1 + (8π e²/V) Σ w r²/ΔE, where r² is the squared dipole as a mean over x, y and z, with e² = 14.400 eV Å, V = 1809.86 Å³ and w each point's weight with its spins. That gives 3.085, against 3.132 from VASP. Up to 23 eV, where both runs are complete, this sum is 3.037 on the coarser mesh and 3.036 on the finer. The table shows how this sum and the oscillator strengths build up with the transitions' energy.

| Up to (eV) | ε₁(0) so far | Electrons' worth of strength |
| --- | --- | --- |
| 3 | 1.115 | 1.09 |
| 4 | 1.280 | 3.80 |
| 5 | 1.470 | 8.96 |
| 6 | 1.636 | 15.59 |
| 7 | 1.776 | 23.32 |
| 8 | 1.885 | 31.32 |
| 9 | 1.998 | 42.07 |
| 10 | 2.181 | 63.88 |
| 12 | 2.571 | 124.18 |
| 14 | 2.801 | 174.13 |
| 16 | 2.909 | 205.51 |
| 18 | 2.968 | 227.86 |
| 20 | 3.005 | 245.19 |
| 22 | 3.028 | 258.47 |
| 24 | 3.043 | 268.92 |
| 26 | 3.055 | 278.40 |
| 28 | 3.062 | 285.47 |
| 30 | 3.066 | 290.36 |
| all | 3.085 | 318.04 |

A complete set of bands would give about the cell's 384 electrons, so 66 are missing, all in transitions above 25.12 eV. One electron's strength at the energy ΔE adds (4π e² ħ²/mV)/ΔE² = 0.76 eV²/ΔE² to the static permittivity. So the permittivity here is too low, by at most 66 × 0.76/25.12² = 0.08, and by less as far as those transitions lie higher.

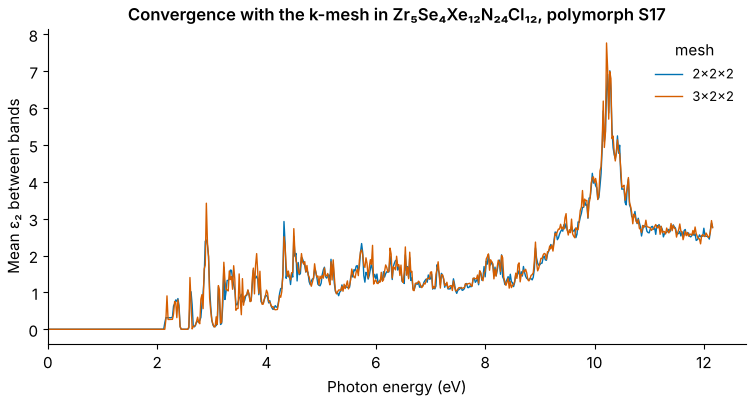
The mean ε₂ of transitions between bands on each k-mesh, as calculated, with no shift and no further smoothing.

#### The gap

The band edges were sought on the finer mesh and in a further run at the held density, at Γ and at the band edges' own points. These are VASP's levels in eV round the gap, where the edges and the least direct gap lie.

```
 k-point     1 :       0.3333    0.0000    0.0000
  band No.  band energies     occupation
    191      -1.7786      2.00000
    192      -1.6427      2.00000
    193       0.5251      0.00000
    194       0.9657      0.00000
 k-point     2 :       0.3333    0.5000    0.5000
  band No.  band energies     occupation
    191      -1.7810      2.00000
    192      -1.6448      2.00000
    193       0.5250      0.00000
    194       0.9556      0.00000
```

So r²SCAN+rVV10 has the valence top at (0.333, 0, 0) and the conduction bottom at (0.333, 0.5, 0.5), and its gap is 0.5250 − (-1.6427) = 2.168 eV. The least direct gap is 2.168 eV, at (0.333, 0, 0).

A semilocal functional tends to make gaps too narrow, so the levels were calculated again in the hybrid HSE06. A gap needs fewer k-points than a spectrum does. It was run at 500 eV on a 2×2×1 mesh, with the band edges' own points added at no weight where the mesh lacks them. r²SCAN was run first with the same settings and no rVV10, to give the starting orbitals and a gap to compare with.

```
 k-point     2 :       0.5000    0.0000    0.0000
  band No.  band energies     occupation
    191      -1.7806      2.00000
    192      -1.6224      2.00000
    193       0.5112      0.00000
    194       1.0230      0.00000
```

Its gap is 0.5112 − (-1.6224) = 2.134 eV, and its least direct gap among these few points 2.134 eV. The hybrid then took these settings and cycles.

```
ENCUT = 500
NBANDS = 224
GGA = PE
LHFCALC = True
HFSCREEN = 0.20787
PRECFOCK = Fast
```

```
       N       E                     dE             d eps       ncg     rms          rms(c)
DAV:   1    -0.391405110891E+03   -0.39141E+03   -0.13155E+01  3344   0.986E+00    0.745E+00
DAV:   2    -0.391496959785E+03   -0.91849E-01   -0.32002E-01  3520   0.168E+00    0.607E+00
DAV:   3    -0.391497979834E+03   -0.10200E-02   -0.37484E-02  3744   0.551E-01    0.466E+00
DAV:   4    -0.391500980401E+03   -0.30006E-02   -0.15249E-02  3568   0.285E-01    0.352E+00
DAV:   5    -0.391504768635E+03   -0.37882E-02   -0.49516E-03  2880   0.179E-01    0.264E+00
DAV:   6    -0.391508490701E+03   -0.37221E-02   -0.29315E-03  2256   0.141E-01    0.198E+00
DAV:   7    -0.391510307467E+03   -0.18168E-02   -0.13777E-03  2016   0.112E-01    0.148E+00
DAV:   8    -0.391511548586E+03   -0.12411E-02   -0.96175E-04  2016   0.115E-01    0.111E+00
DAV:   9    -0.391512585114E+03   -0.10365E-02   -0.82879E-04  2016   0.101E-01    0.832E-01
DAV:  10    -0.391513281248E+03   -0.69613E-03   -0.55357E-04  1872   0.910E-02    0.625E-01
DAV:  11    -0.391513834531E+03   -0.55328E-03   -0.41904E-04  1776   0.763E-02
   1 F= -.39151383E+03 E0= -.39151383E+03  d E =-.654091E-42
```

These are its levels at every point that was run.

```
 k-point     1 :       0.0000    0.0000    0.0000
  band No.  band energies     occupation
    191      -2.0875      2.00000
    192      -2.0283      2.00000
    193       0.8452      0.00000
    194       1.1982      0.00000
 k-point     2 :       0.5000    0.0000    0.0000
  band No.  band energies     occupation
    191      -2.1513      2.00000
    192      -1.9665      2.00000
    193       0.7346      0.00000
    194       1.3069      0.00000
 k-point     3 :       0.0000    0.5000    0.0000
  band No.  band energies     occupation
    191      -2.1041      2.00000
    192      -2.0400      2.00000
    193       0.8469      0.00000
    194       1.1873      0.00000
 k-point     4 :       0.5000    0.5000    0.0000
  band No.  band energies     occupation
    191      -2.1642      2.00000
    192      -1.9825      2.00000
    193       0.7365      0.00000
    194       1.2933      0.00000
 k-point     5 :       0.3333    0.0000    0.0000
  band No.  band energies     occupation
    191      -2.1368      2.00000
    192      -1.9794      2.00000
    193       0.7621      0.00000
    194       1.2607      0.00000
 k-point     6 :       0.3333    0.5000    0.5000
  band No.  band energies     occupation
    191      -2.1402      2.00000
    192      -1.9811      2.00000
    193       0.7618      0.00000
    194       1.2495      0.00000
```

The valence top lies at (0.5, 0, 0) and the conduction bottom at (0.5, 0, 0), so the gap is 0.7346 − (-1.9665) = 2.701 eV. Among these points the least direct gap is 2.701 eV, at (0.5, 0, 0). At the same settings the hybrid thus changes the gap by +0.567 eV. Those settings, with no rVV10, a lower cutoff and fewer points, take the gap from r²SCAN+rVV10's 2.168 to 2.134 eV, which no error bar here covers. Against the gap of the spectrum's own bands, HSE06's lies 2.7011 − 2.1677 = 0.5334 eV higher. Moving all their empty levels up by that puts their least direct gap at 2.168 + 0.533 = 2.70 eV.

For an error bar both were run again on a 1×1×1 mesh. First r²SCAN, then HSE06:

```
 k-point     2 :       0.3333    0.0000    0.0000
  band No.  band energies     occupation
    191      -1.7712      2.00000
    192      -1.6378      2.00000
    193       0.5349      0.00000
    194       0.9776      0.00000
 k-point     3 :       0.3333    0.5000    0.5000
  band No.  band energies     occupation
    191      -1.7736      2.00000
    192      -1.6399      2.00000
    193       0.5348      0.00000
    194       0.9678      0.00000
```

```
 k-point     2 :       0.3333    0.0000    0.0000
  band No.  band energies     occupation
    191      -2.1395      2.00000
    192      -1.9807      2.00000
    193       0.7535      0.00000
    194       1.2597      0.00000
 k-point     3 :       0.3333    0.5000    0.5000
  band No.  band energies     occupation
    191      -2.1424      2.00000
    192      -1.9819      2.00000
    193       0.7531      0.00000
    194       1.2481      0.00000
```

Here the gaps are 0.5348 − (-1.6378) = 2.173 eV and 0.7531 − (-1.9807) = 2.734 eV, so the hybrid's change is +0.561 eV. HSE06's gaps on the two meshes differ by |2.7011 − 2.7338| = 0.0327 eV.

Heavy atoms' orbitals make up part of the band edges, so r²SCAN was also run with spinors and spin–orbit coupling, self-consistently on a 1×1×1 mesh with the band edges' own points added. Without the coupling it gave edges that are already printed above. These are the edges with it, where each level holds one electron.

```
 k-point     2 :       0.3333    0.0000    0.0000
  band No.  band energies     occupation
    381      -1.7666      1.00000
    382      -1.7473      1.00000
    383      -1.6013      1.00000
    384      -1.5958      1.00000
    385       0.5379      0.00000
    386       0.5380      0.00000
    387       0.9802      0.00000
    388       0.9807      0.00000
 k-point     3 :       0.3333    0.5000    0.5000
  band No.  band energies     occupation
    381      -1.7680      1.00000
    382      -1.7506      1.00000
    383      -1.6037      1.00000
    384      -1.5988      1.00000
    385       0.5378      0.00000
    386       0.5380      0.00000
    387       0.9705      0.00000
    388       0.9709      0.00000
```

The gap goes from 0.5348 − (-1.6378) = 2.173 eV to 0.5378 − (-1.5958) = 2.134 eV, a change of -0.039 eV. Added to HSE06's gap, that gives 2.66 eV. The spectrum below leaves the coupling out.

#### Which transitions are allowed

A transition's oscillator strength along an axis is f = ΔE |r|² / (ħ²/2m), with r the dipole between its two states, read from VASP's file WAVEDER. It is added up over degenerate levels, for one spin. ħ²/2m is 3.810 eV Å². Here and below, physical constants are CODATA's. V1 is the highest filled band and C1 the lowest empty one. Here a transition counts as allowed if f reaches 0.05 along some axis, as forbidden if it stays under 0.001, and as weak in between. These are the lowest at the points of the further run, among those from at most the 11 highest filled bands to at most the 7 lowest empty ones, with r²SCAN+rVV10's own energies.

At (0.333, 0, 0):

| ΔE (eV) | From | To | r² along x, y, z (Å²) | f along x | f along y | f along z | Kind |
| --- | --- | --- | --- | --- | --- | --- | --- |
| 2.168 | V1 (Se p 75%) | C1 (Zr d 73% and Se p 11%) | 0.0017, 0.0873, 0.1797 | 0.0010 | 0.0497 | 0.1022 | allowed |
| 2.304 | V2 (Se p 66%, Cl p 16% and Zr d 11%) | C1 (Zr d 73% and Se p 11%) | 0.0378, 0.0509, 0.0627 | 0.0229 | 0.0308 | 0.0379 | weak |
| 2.372 | V3 (Se p 71% and Cl p 13%) | C1 (Zr d 73% and Se p 11%) | 0.0457, 0.0664, 0.0723 | 0.0284 | 0.0413 | 0.0450 | weak |
| 2.608 | V1 (Se p 75%) | C2 (Zr d 85%) | 0.1469, 0.0435, 0.0112 | 0.1006 | 0.0298 | 0.0077 | allowed |
| 2.744 | V2 (Se p 66%, Cl p 16% and Zr d 11%) | C2 (Zr d 85%) | 0.0579, 0.0015, 0.0033 | 0.0417 | 0.0011 | 0.0023 | weak |
| 2.797 | V4 (Se p 46%, Xe p 23% and Cl p 18%) | C1 (Zr d 73% and Se p 11%) | 0.0977, 0.0128, 0.0046 | 0.0717 | 0.0094 | 0.0033 | allowed |
| 2.813 | V3 (Se p 71% and Cl p 13%) | C2 (Zr d 85%) | 0.1363, 0.0002, 0.0047 | 0.1006 | 0.0001 | 0.0035 | allowed |
| 2.853 | V5 (Se p 43%, Cl p 29% and Xe p 15%) | C1 (Zr d 73% and Se p 11%) | 0.2200, 0.0074, 0.0027 | 0.1647 | 0.0055 | 0.0020 | allowed |
| 2.870 | V1 (Se p 75%) | C3 (Zr d 80%) | 0.0197, 0.0158, 0.0005 | 0.0149 | 0.0119 | 0.0004 | weak |
| 2.887 | V6 (Se p 50%, Cl p 22% and Xe p 12%) | C1 (Zr d 73% and Se p 11%) | 0.6097, 0.0232, 0.0057 | 0.4620 | 0.0176 | 0.0043 | allowed |
| 2.913 | V7 (Se p 53%, Cl p 18%, Zr d 13% and Xe p 11%) | C1 (Zr d 73% and Se p 11%) | 0.3442, 0.0234, 0.0023 | 0.2631 | 0.0179 | 0.0018 | allowed |
| 3.006 | V2 (Se p 66%, Cl p 16% and Zr d 11%) | C3 (Zr d 80%) | 0.0137, 0.0003, 0.0038 | 0.0108 | 0.0003 | 0.0030 | weak |

At (0.333, 0.5, 0.5):

| ΔE (eV) | From | To | r² along x, y, z (Å²) | f along x | f along y | f along z | Kind |
| --- | --- | --- | --- | --- | --- | --- | --- |
| 2.170 | V1 (Se p 75%) | C1 (Zr d 73% and Se p 11%) | 0.0017, 0.0892, 0.1797 | 0.0010 | 0.0508 | 0.1023 | allowed |
| 2.306 | V2 (Se p 66%, Cl p 16% and Zr d 11%) | C1 (Zr d 73% and Se p 11%) | 0.0392, 0.0411, 0.0586 | 0.0237 | 0.0249 | 0.0355 | weak |
| 2.376 | V3 (Se p 72% and Cl p 12%) | C1 (Zr d 73% and Se p 11%) | 0.0447, 0.0580, 0.0777 | 0.0279 | 0.0362 | 0.0485 | weak |
| 2.600 | V1 (Se p 75%) | C2 (Zr d 85%) | 0.1517, 0.0555, 0.0119 | 0.1035 | 0.0379 | 0.0081 | allowed |
| 2.737 | V2 (Se p 66%, Cl p 16% and Zr d 11%) | C2 (Zr d 85%) | 0.0464, 0.0022, 0.0033 | 0.0333 | 0.0016 | 0.0024 | weak |
| 2.807 | V3 (Se p 72% and Cl p 12%) | C2 (Zr d 85%) | 0.1452, 0.0005, 0.0045 | 0.1070 | 0.0003 | 0.0033 | allowed |
| 2.811 | V4 (Se p 52%, Xe p 17%, Cl p 15% and Zr d 11%) | C1 (Zr d 73% and Se p 11%) | 0.1248, 0.0087, 0.0059 | 0.0921 | 0.0064 | 0.0044 | allowed |
| 2.854 | V5 (Se p 52%, Cl p 21% and Xe p 11%) | C1 (Zr d 73% and Se p 11%) | 0.5797, 0.0280, 0.0035 | 0.4343 | 0.0210 | 0.0026 | allowed |
| 2.876 | V1 (Se p 75%) | C3 (Zr d 79%) | 0.0166, 0.0171, 0.0000 | 0.0125 | 0.0129 | 0.0000 | weak |
| 2.908 | V6 (Se p 52%, Cl p 21%, Xe p 12% and Zr d 11%) | C1 (Zr d 73% and Se p 11%) | 0.4182, 0.0254, 0.0065 | 0.3192 | 0.0194 | 0.0050 | allowed |
| 2.936 | V7 (Se p 43%, Cl p 26% and Xe p 19%) | C1 (Zr d 73% and Se p 11%) | 0.1398, 0.0074, 0.0018 | 0.1078 | 0.0057 | 0.0014 | allowed |
| 3.012 | V2 (Se p 66%, Cl p 16% and Zr d 11%) | C3 (Zr d 79%) | 0.0112, 0.0003, 0.0037 | 0.0088 | 0.0003 | 0.0029 | weak |

At Γ:

| ΔE (eV) | From | To | r² along x, y, z (Å²) | f along x | f along y | f along z | Kind |
| --- | --- | --- | --- | --- | --- | --- | --- |
| 2.296 | V1 (Se p 74%) | C1 (Zr d 75% and Se p 11%) | 0.0580, 0.0513, 0.1756 | 0.0350 | 0.0309 | 0.1058 | allowed |
| 2.347 | V2 (Se p 71% and Cl p 14%) | C1 (Zr d 75% and Se p 11%) | 0.0863, 0.1124, 0.1295 | 0.0532 | 0.0693 | 0.0798 | allowed |
| 2.410 | V3 (Se p 68%, Cl p 17% and Zr d 10%) | C1 (Zr d 75% and Se p 11%) | 0.0849, 0.0330, 0.0198 | 0.0537 | 0.0209 | 0.0125 | allowed |
| 2.596 | V1 (Se p 74%) | C2 (Zr d 85%) | 0.1116, 0.0469, 0.0035 | 0.0761 | 0.0320 | 0.0024 | allowed |
| 2.647 | V2 (Se p 71% and Cl p 14%) | C2 (Zr d 85%) | 0.0658, 0.0047, 0.0007 | 0.0457 | 0.0032 | 0.0005 | weak |
| 2.710 | V3 (Se p 68%, Cl p 17% and Zr d 10%) | C2 (Zr d 85%) | 0.0670, 0.0000, 0.0005 | 0.0477 | 0.0000 | 0.0003 | weak |
| 2.891 | V4 (Se p 45%, Xe p 23% and Cl p 20%) | C1 (Zr d 75% and Se p 11%) | 0.1090, 0.0219, 0.0029 | 0.0827 | 0.0166 | 0.0022 | allowed |
| 2.940 | V5 (Se p 48%, Cl p 19%, Xe p 14% and Zr d 10%) | C1 (Zr d 75% and Se p 11%) | 0.7236, 0.0229, 0.0109 | 0.5584 | 0.0177 | 0.0084 | allowed |
| 2.965 | V6 (Se p 44%, Cl p 32% and Xe p 14%) | C1 (Zr d 75% and Se p 11%) | 0.1335, 0.0000, 0.0025 | 0.1039 | 0.0000 | 0.0019 | allowed |
| 3.007 | V7 (Se p 42%, Xe p 24%, Cl p 16% and Zr d 12%) | C1 (Zr d 75% and Se p 11%) | 0.1765, 0.0161, 0.0000 | 0.1393 | 0.0127 | 0.0000 | allowed |
| 3.085 | V1 (Se p 74%) | C3 (Zr d 80%) | 0.0007, 0.0017, 0.0001 | 0.0006 | 0.0014 | 0.0001 | weak |
| 3.090 | V8 (Xe p 89%) | C1 (Zr d 75% and Se p 11%) | 0.0035, 0.0001, 0.0000 | 0.0028 | 0.0001 | 0.0000 | weak |

The lowest transition, at (0.333, 0, 0), goes from Se p 75% to Zr d 73% and Se p 11%. It is allowed, with f = 0.102 along z.

#### The spectrum

These are rows of VASP's imaginary part, every 0.1 eV and then every 0.5, on the 3×2×2 mesh, from just under the gap, before any shift.

```
  frequency dependent IMAGINARY DIELECTRIC FUNCTION (independent particle, no local field effects) density-density
     E(ev)      X         Y         Z        XY        YZ        ZX
    1.900000    0.000000    0.000000    0.000000    0.000000    0.000000    0.000000
    2.000000    0.000000    0.000000    0.000000    0.000000    0.000000    0.000000
    2.100000    0.000000    0.000000    0.000000    0.000000    0.000000    0.000000
    2.200000    0.092608    0.210611    0.493939    0.028194    0.319131    0.073021
    2.300000    0.116343    0.086715    0.263880    0.062613    0.148917    0.131567
    2.400000    0.872696    0.540240    0.525064   -0.154504    0.525921   -0.053468
    2.500000    0.000000    0.000000    0.000000    0.000000    0.000000    0.000000
    2.600000    3.431153    1.205087    0.192596   -2.015814   -0.470335    0.803786
    2.700000    0.226501    0.031083    0.008586    0.044628   -0.005205    0.005177
    2.800000    0.655055    0.022607    0.025393   -0.071584   -0.013207   -0.025039
    2.900000   12.092481    0.644289    0.130762   -2.689572   -0.260560    1.199098
    3.000000    0.629206    0.067569    0.005620   -0.187955   -0.008859    0.039769
    3.100000    0.270060    0.023749    0.060009   -0.032571    0.017013   -0.016170
    3.200000    1.245043    0.072461    0.202707   -0.111793    0.001725    0.151688
    3.300000    1.925732    0.510340    0.617018   -0.394586    0.301408    0.260768
    3.400000    1.561932    0.742259    0.421236   -0.806558    0.525373   -0.559345
    3.500000    2.774841    3.242824    1.234686   -2.571099    1.879805   -1.614144
    3.600000    1.466631    0.920697    1.088033    0.553015    0.040764    0.749769
    3.700000    0.893247    0.355707    0.737422    0.110910    0.156931    0.484396
    3.800000    1.000308    4.352387    1.701976   -0.477445    1.972489   -0.168855
    3.900000    0.544454    0.564550    0.448338   -0.007519    0.074166    0.096485
    4.000000    0.948590    1.745664    0.956684    0.507090    0.092236    0.232563
    4.100000    0.406701    0.810131    0.415489    0.029382    0.112373   -0.044938
    4.200000    0.440305    0.853664    0.284027   -0.054920    0.021872    0.066731
    4.300000    1.029605    1.129128    1.637737    0.122801   -0.153208   -0.672461
    4.400000    1.769394    2.106833    1.326915   -0.197349   -0.116880   -0.102210
    4.500000    2.965173    2.546807    2.306482   -0.482798    0.106923   -0.812675
    4.600000    1.366080    1.141429    1.374539   -0.243261   -0.279805   -0.132720
    4.700000    2.038386    1.428249    1.959326   -0.524454    0.100558   -0.469321
    4.800000    1.421235    0.968280    1.389679    0.010797   -0.152101   -0.081044
    4.900000    1.735041    1.076466    1.504666   -0.113241    0.271955    0.070063
    5.000000    1.799401    0.827428    1.070077    0.058259   -0.046617    0.107561
    5.100000    1.825766    1.344279    0.974497   -0.273464   -0.151594    0.052079
    5.200000    1.763258    0.997625    1.002643   -0.118373   -0.204168   -0.171053
    5.300000    1.059252    0.995495    0.828829    0.018777   -0.034261   -0.178954
    5.400000    1.149830    0.918729    1.033061   -0.007511   -0.026957   -0.070916
    5.500000    1.083475    0.921339    1.160378   -0.028188    0.086871    0.174032
    5.600000    1.150593    1.545144    1.544094    0.342960    0.735600    0.436042
    5.700000    2.579637    1.813532    1.609822   -0.029037    0.696320    0.142217
    5.800000    1.758722    1.689623    1.328892   -0.289891   -0.090409    0.104378
    5.900000    1.632113    1.422039    2.004035   -0.431785    0.609994   -0.229769
    6.000000    1.221825    1.379592    1.564622   -0.157739    0.105121    0.074986
    6.100000    2.022316    1.376152    1.701222   -0.334405    0.113487    0.175790
    6.200000    1.567903    2.074556    1.342958   -0.204994   -0.410534    0.064519
    6.300000    0.797242    1.616246    1.039143    0.045152   -0.270244    0.210566
    6.400000    1.359597    1.704225    1.300081    0.303654   -0.229567    0.029343
    6.500000    1.029183    1.536961    1.044834    0.279514   -0.014107   -0.088668
    6.600000    0.845762    1.419991    1.208714    0.041125   -0.029596    0.086002
    6.700000    0.667752    1.231976    1.012137    0.007389    0.074213    0.078462
    6.800000    1.000255    1.490650    1.376032    0.251425    0.053884   -0.088667
    6.900000    0.842374    1.006962    1.722358    0.101805    0.119679   -0.018977
    7.000000    1.144773    1.282002    2.645124    0.241522   -0.213497   -0.391473
    7.100000    1.266360    1.881783    2.341438   -0.509632    1.052031   -0.461899
    7.200000    1.093340    1.760867    1.987572   -0.149736    0.556235    0.222745
    7.300000    1.407839    1.173666    1.651524    0.008150    0.271053    0.383285
    7.400000    1.182869    1.196350    1.260214   -0.027189    0.196264    0.099226
    7.500000    1.119087    0.953202    1.299313   -0.065589    0.045521   -0.022399
    7.600000    1.180007    0.986812    1.115867   -0.022750    0.059956    0.139927
    7.700000    1.258661    1.128303    1.143934   -0.087133   -0.042768   -0.138962
    7.800000    1.399044    0.869681    1.365910    0.019193   -0.018011   -0.146111
    7.900000    1.994675    1.621362    1.470476    0.210395    0.034271    0.090610
    8.000000    1.593592    1.318589    1.560676   -0.078455   -0.243714    0.168284
    8.100000    2.600206    1.300935    2.339352    0.027602   -0.180768    1.190162
    8.200000    0.901272    1.206480    1.522934    0.155286   -0.145960   -0.021696
    8.300000    0.732217    1.404043    1.549477    0.237309   -0.518365   -0.092219
    8.400000    0.903908    1.459487    1.479941    0.045408   -0.202196   -0.320093
    8.500000    0.886670    1.364665    1.300359    0.065386   -0.382412    0.018626
    8.600000    0.953454    1.738244    1.477944    0.095297   -0.361197   -0.174857
    8.700000    1.134749    2.204731    1.490926    0.063569   -0.705283   -0.150939
    8.800000    1.140057    1.356729    1.463177    0.058233   -0.220776    0.085160
    8.900000    2.041606    1.918321    1.628091    0.044525   -0.166855    0.013375
    9.000000    1.631347    1.939944    1.770619   -0.074173   -0.045195   -0.208663
    9.100000    2.224933    2.012198    2.025157    0.091155   -0.124259   -0.031306
    9.200000    2.094410    2.284622    2.002696   -0.037539    0.021930   -0.040568
    9.300000    2.140395    2.969052    2.701830    0.284655    0.151364    0.062139
    9.400000    2.347364    2.703874    2.916558   -0.003784    0.032711   -0.523817
    9.500000    2.390554    2.566984    2.561806    0.233141   -0.154154   -0.191672
    9.600000    2.569813    2.546606    2.389645   -0.044895    0.173798   -0.240455
    9.700000    2.143880    2.736976    2.429600   -0.043179   -0.004939    0.018118
    9.800000    2.549173    3.554185    3.392931   -0.093448   -0.134357    0.022649
    9.900000    3.118060    3.448827    4.055365   -0.221620    0.213136   -0.067270
   10.000000    3.625712    4.616332    3.836395    0.406406   -0.154592   -0.103660
   10.100000    4.829457    4.147527    4.751456    0.138059    0.000609    0.712504
   10.200000    5.416285    7.427258    4.226340    1.271428   -0.486442    0.047628
   10.300000    5.705314    8.795867    5.000704   -1.008363    0.198128    0.232569
   10.400000    4.961431    4.679779    4.510797   -0.267195    0.096953    0.435822
   10.500000    3.601998    4.205403    3.600454    0.091133    0.115169    0.130336
   10.600000    3.606377    3.641428    4.415452   -0.561340    1.063838   -0.646343
   10.700000    2.783389    2.416514    2.744943   -0.054964    0.207540    0.098231
   10.800000    3.185129    2.662405    3.116536    0.003401    0.030040   -0.101031
   10.900000    2.768643    2.665515    2.932539   -0.221414   -0.064741   -0.284497
   11.000000    2.861589    2.763015    2.807508   -0.195723    0.091037    0.015455
   11.100000    2.762992    2.702066    2.804912   -0.040686    0.150238   -0.055833
   11.200000    2.526583    2.451208    2.623884    0.001620    0.055671   -0.077516
   11.300000    2.688539    2.592681    2.404665    0.046796    0.101076   -0.017306
   11.400000    2.750233    3.138948    2.954202    0.029450    0.005255   -0.061506
   11.500000    2.494512    2.369151    2.412126    0.022446   -0.108743    0.096761
   11.600000    2.853079    2.548735    2.878957   -0.228107    0.095917    0.127273
   11.700000    2.760793    2.870778    2.522567   -0.041346   -0.080789    0.058334
   11.800000    2.863850    2.873655    2.790555   -0.062979    0.060692    0.082314
   11.900000    2.467426    2.377296    2.339776    0.044736    0.029698    0.047765
   12.000000    2.633894    2.666162    2.376623   -0.000169    0.040929    0.084337
   12.100000    2.530013    2.655655    2.641063   -0.038141   -0.011095    0.044877
   12.500000    4.746482    2.674937    3.035654   -0.210405   -0.106602   -0.389253
   13.000000    2.156904    2.260175    1.915251   -0.012887   -0.111087   -0.112083
   13.500000    1.863073    2.045501    1.655322    0.128538    0.023482    0.033912
   14.000000    1.724776    1.700407    1.744058    0.031036    0.052757    0.102518
   14.500000    1.491258    1.564386    1.420945    0.061403   -0.075118    0.032511
   15.000000    1.263219    1.127027    1.228855    0.031389   -0.063878    0.019075
   15.500000    1.036999    1.022757    1.087512    0.028318   -0.038961    0.007667
   16.000000    0.950100    0.947091    0.953523   -0.036210   -0.027065    0.021624
   16.500000    0.891806    0.851525    0.857678    0.018188   -0.035802   -0.031046
   17.000000    0.766970    0.808268    0.739808   -0.048321    0.050793   -0.021373
   17.500000    0.690214    0.751932    0.731059   -0.011021    0.049581   -0.031919
   18.000000    0.617481    0.620057    0.638639    0.018160    0.038688    0.019176
   18.500000    0.571987    0.605148    0.636569    0.020977   -0.038392   -0.028085
   19.000000    0.490540    0.517606    0.592199   -0.004342    0.002137   -0.007329
   19.500000    0.492343    0.501939    0.513735    0.002896   -0.008868   -0.009169
   20.000000    0.459271    0.467919    0.489552   -0.023631    0.012862    0.004130
   20.500000    0.386794    0.398305    0.477570   -0.005205    0.004512    0.005250
   21.000000    0.392881    0.400976    0.387962   -0.035047   -0.012033    0.012226
   21.500000    0.335298    0.323558    0.345695   -0.014066   -0.006035   -0.005199
   22.000000    0.303587    0.307063    0.317396   -0.011081   -0.004507    0.003378
   22.500000    0.266868    0.266902    0.265506    0.000313    0.000631    0.004743
   23.000000    0.263491    0.268282    0.268889    0.014721   -0.000787   -0.003458
   23.500000    0.258316    0.246132    0.267820    0.003427    0.003898   -0.000499
   24.000000    0.242108    0.247454    0.243705    0.008849    0.001328    0.000002
```

Every transition under 30 eV was moved up by the 0.533 eV that brings the gap to HSE06's, with its dipole kept, and ε₁ was found again. That takes the mean static permittivity from 3.13 to 2.98, with principal values from 2.83 to 3.16.

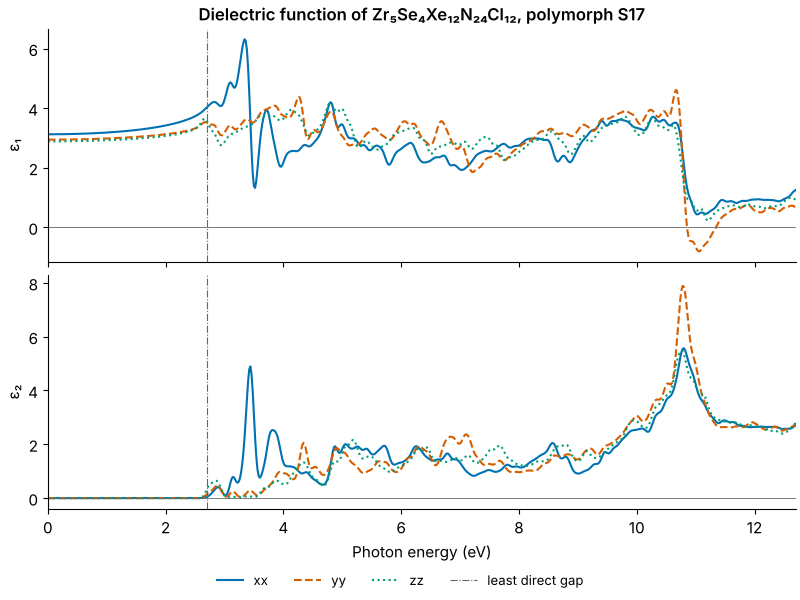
The real (top) and imaginary (bottom) diagonal parts of the dielectric tensor from independent transitions in r²SCAN+rVV10, moved up by 0.53 eV to HSE06's gap, smoothed by 0.05 eV.

The table gives the tensor that results, in the axes above, each value as a mean over 0.02 eV. The complex index is n + ik = √ε, the absorption coefficient is α = 4πk/λ, and the reflectance face on is |(√ε − 1)/(√ε + 1)|². In the table n, k and α are those of the mean of the tensor's diagonal, and R is the mean over its three principal polarisations.

| Energy (eV) | ε₁ xx | ε₁ yy | ε₁ zz | ε₁ xy | ε₁ xz | ε₁ yz | ε₂ xx | ε₂ yy | ε₂ zz | ε₂ xy | ε₂ xz | ε₂ yz | n | k | α (1/µm) | R (%) |
| --- | --- | --- | --- | --- | --- | --- | --- | --- | --- | --- | --- | --- | --- | --- | --- | --- |
| 0.0 | 3.12 | 2.94 | 2.88 | -0.08 | 0.02 | 0.07 | 0.00 | 0.00 | 0.00 | 0.00 | 0.00 | 0.00 | 1.727 | 0.000 | 0.00 | 7.1 |
| 0.5 | 3.14 | 2.95 | 2.89 | -0.09 | 0.02 | 0.07 | 0.00 | 0.00 | 0.00 | 0.00 | 0.00 | 0.00 | 1.730 | 0.000 | 0.00 | 7.2 |
| 1.0 | 3.18 | 2.98 | 2.92 | -0.09 | 0.02 | 0.07 | 0.00 | 0.00 | 0.00 | 0.00 | 0.00 | 0.00 | 1.740 | 0.000 | 0.00 | 7.3 |
| 1.5 | 3.27 | 3.03 | 2.97 | -0.10 | 0.02 | 0.09 | 0.00 | 0.00 | 0.00 | 0.00 | 0.00 | 0.00 | 1.758 | 0.000 | 0.00 | 7.6 |
| 1.8 | 3.35 | 3.08 | 3.02 | -0.11 | 0.03 | 0.10 | 0.00 | 0.00 | 0.00 | 0.00 | 0.00 | 0.00 | 1.775 | 0.000 | 0.00 | 7.8 |
| 1.9 | 3.38 | 3.10 | 3.04 | -0.12 | 0.03 | 0.10 | 0.00 | 0.00 | 0.00 | 0.00 | 0.00 | 0.00 | 1.782 | 0.000 | 0.00 | 7.9 |
| 2.0 | 3.42 | 3.12 | 3.07 | -0.12 | 0.03 | 0.11 | 0.00 | 0.00 | 0.00 | 0.00 | 0.00 | 0.00 | 1.789 | 0.000 | 0.00 | 8.0 |
| 2.1 | 3.46 | 3.15 | 3.09 | -0.13 | 0.03 | 0.12 | 0.00 | 0.00 | 0.00 | 0.00 | 0.00 | 0.00 | 1.798 | 0.000 | 0.00 | 8.1 |
| 2.2 | 3.51 | 3.18 | 3.13 | -0.14 | 0.03 | 0.13 | 0.00 | 0.00 | 0.00 | 0.00 | 0.00 | 0.00 | 1.809 | 0.000 | 0.00 | 8.3 |
| 2.3 | 3.57 | 3.21 | 3.17 | -0.15 | 0.04 | 0.15 | 0.00 | 0.00 | 0.00 | 0.00 | 0.00 | 0.00 | 1.821 | 0.000 | 0.00 | 8.5 |
| 2.4 | 3.64 | 3.26 | 3.22 | -0.16 | 0.04 | 0.17 | 0.00 | 0.00 | 0.00 | 0.00 | 0.00 | 0.00 | 1.836 | 0.000 | 0.00 | 8.7 |
| 2.5 | 3.72 | 3.31 | 3.30 | -0.17 | 0.04 | 0.21 | 0.00 | 0.00 | 0.00 | 0.00 | 0.00 | 0.00 | 1.856 | 0.000 | 0.00 | 9.0 |
| 2.6 | 3.84 | 3.41 | 3.45 | -0.19 | 0.05 | 0.31 | 0.00 | 0.00 | 0.00 | 0.00 | 0.00 | 0.00 | 1.889 | 0.000 | 0.00 | 9.4 |
| 2.7 | 4.04 | 3.73 | 4.05 | -0.22 | 0.08 | 0.70 | 0.00 | 0.00 | 0.00 | 0.00 | 0.00 | 0.00 | 1.985 | 0.000 | 0.00 | 10.8 |
| 2.8 | 4.22 | 3.48 | 3.26 | -0.29 | 0.02 | 0.20 | 0.16 | 0.17 | 0.48 | 0.08 | 0.18 | 0.28 | 1.913 | 0.070 | 1.99 | 9.9 |
| 2.9 | 4.24 | 3.19 | 2.80 | -0.03 | 0.36 | -0.22 | 0.38 | 0.47 | 0.57 | -0.04 | -0.02 | 0.51 | 1.851 | 0.128 | 3.76 | 9.3 |
| 3.0 | 4.23 | 3.19 | 2.90 | -0.33 | 0.11 | -0.25 | 0.00 | 0.00 | 0.00 | 0.00 | 0.00 | 0.00 | 1.855 | 0.000 | 0.00 | 8.9 |
| 3.1 | 5.49 | 3.65 | 3.16 | -0.85 | 0.32 | -0.22 | 0.04 | 0.02 | 0.00 | -0.03 | 0.01 | -0.01 | 2.025 | 0.005 | 0.16 | 11.1 |
| 3.2 | 4.65 | 3.26 | 3.19 | -0.04 | -0.05 | 0.06 | 0.19 | 0.03 | 0.01 | 0.05 | 0.01 | 0.00 | 1.924 | 0.020 | 0.65 | 9.9 |
| 3.3 | 5.95 | 3.49 | 3.32 | -0.54 | 0.07 | 0.04 | 0.50 | 0.01 | 0.02 | -0.01 | -0.04 | -0.01 | 2.063 | 0.042 | 1.41 | 11.7 |
| 3.4 | 7.42 | 3.76 | 3.41 | -1.01 | 0.48 | 0.05 | 4.66 | 0.29 | 0.06 | -1.07 | 0.49 | -0.11 | 2.236 | 0.373 | 12.86 | 15.0 |
| 3.5 | -0.37 | 3.43 | 3.48 | 0.81 | -0.40 | 0.28 | 2.06 | 0.12 | 0.02 | -0.42 | 0.19 | -0.03 | 1.496 | 0.245 | 8.69 | 15.7 |
| 3.6 | 3.26 | 3.82 | 3.81 | 0.24 | 0.00 | 0.38 | 0.37 | 0.03 | 0.06 | -0.04 | -0.04 | 0.01 | 1.905 | 0.040 | 1.48 | 9.7 |
| 3.7 | 3.85 | 3.76 | 3.47 | -0.81 | -0.61 | 0.00 | 0.41 | 0.04 | 0.08 | -0.07 | -0.05 | 0.04 | 1.922 | 0.046 | 1.71 | 9.8 |
| 3.8 | 2.71 | 4.12 | 3.79 | -0.27 | -0.23 | 0.29 | 2.22 | 0.49 | 0.51 | -0.28 | 0.44 | 0.16 | 1.902 | 0.282 | 10.87 | 11.6 |
| 3.9 | 2.11 | 4.14 | 3.67 | -0.13 | -0.74 | 0.40 | 2.44 | 0.93 | 0.58 | -1.21 | -0.65 | 0.54 | 1.853 | 0.355 | 14.03 | 11.1 |
| 4.0 | 2.38 | 3.98 | 3.70 | 0.49 | 0.10 | -0.04 | 0.83 | 0.54 | 0.32 | -0.25 | -0.22 | 0.26 | 1.838 | 0.153 | 6.20 | 9.2 |
| 4.1 | 2.52 | 3.66 | 3.97 | 0.59 | 0.59 | -0.28 | 1.74 | 1.04 | 0.62 | 0.39 | 0.16 | 0.29 | 1.865 | 0.304 | 12.65 | 10.5 |
| 4.2 | 2.58 | 3.93 | 3.72 | 0.00 | -0.12 | 0.20 | 1.35 | 0.59 | 1.15 | 0.21 | 0.84 | 0.17 | 1.867 | 0.276 | 11.73 | 10.5 |
| 4.3 | 2.60 | 4.44 | 3.42 | 0.10 | -0.04 | -0.04 | 0.91 | 1.59 | 1.78 | -0.59 | -0.58 | 1.12 | 1.904 | 0.375 | 16.34 | 11.6 |
| 4.4 | 2.86 | 2.57 | 3.18 | 0.17 | 0.09 | -1.08 | 1.10 | 1.10 | 1.31 | -0.16 | 0.30 | 0.10 | 1.728 | 0.339 | 15.12 | 8.9 |
| 4.5 | 2.89 | 3.55 | 3.30 | 0.39 | -0.39 | -0.42 | 0.71 | 1.05 | 0.76 | 0.03 | 0.19 | -0.07 | 1.817 | 0.231 | 10.56 | 9.0 |
| 4.6 | 2.97 | 3.14 | 3.29 | 0.11 | -0.25 | -0.37 | 0.55 | 0.95 | 0.66 | 0.01 | -0.05 | -0.08 | 1.781 | 0.201 | 9.38 | 8.3 |
| 4.7 | 3.53 | 3.55 | 3.66 | -0.05 | -0.17 | -0.38 | 0.46 | 0.78 | 0.35 | 0.12 | 0.01 | -0.01 | 1.897 | 0.140 | 6.66 | 9.8 |
| 4.8 | 4.45 | 3.91 | 4.34 | -0.19 | -0.53 | -0.19 | 0.74 | 1.05 | 0.97 | 0.08 | -0.09 | -0.48 | 2.070 | 0.222 | 10.79 | 12.6 |
| 4.9 | 2.65 | 3.36 | 3.62 | 0.29 | 0.27 | -0.09 | 1.45 | 2.10 | 1.32 | -0.33 | -0.32 | -0.46 | 1.844 | 0.439 | 21.80 | 11.3 |
| 5.0 | 3.84 | 3.31 | 4.26 | 0.13 | -0.12 | 0.12 | 1.61 | 1.49 | 1.51 | -0.17 | -0.30 | -0.50 | 1.989 | 0.386 | 19.56 | 12.5 |
| 5.1 | 3.04 | 2.51 | 3.29 | 0.11 | 0.13 | -0.15 | 1.94 | 1.65 | 1.54 | -0.18 | -0.23 | -0.27 | 1.783 | 0.480 | 24.82 | 10.6 |
| 5.2 | 2.91 | 2.76 | 2.96 | 0.16 | 0.19 | 0.41 | 1.66 | 1.20 | 2.56 | -0.16 | -0.04 | -0.35 | 1.771 | 0.510 | 26.89 | 11.0 |
| 5.3 | 2.43 | 2.74 | 2.73 | 0.28 | 0.32 | 0.36 | 1.86 | 1.00 | 1.51 | -0.19 | -0.13 | -0.08 | 1.680 | 0.434 | 23.32 | 9.2 |
| 5.4 | 3.02 | 3.23 | 3.06 | 0.25 | 0.36 | 0.22 | 2.11 | 0.96 | 1.51 | -0.09 | -0.17 | 0.33 | 1.811 | 0.421 | 23.04 | 10.6 |
| 5.5 | 2.63 | 3.30 | 2.74 | 0.25 | 0.09 | -0.09 | 1.38 | 0.98 | 1.48 | 0.05 | 0.16 | 0.15 | 1.740 | 0.368 | 20.49 | 9.1 |
| 5.6 | 2.85 | 3.21 | 2.50 | 0.06 | -0.05 | -0.31 | 1.86 | 1.57 | 1.36 | 0.07 | 0.11 | -0.04 | 1.750 | 0.455 | 25.82 | 9.9 |
| 5.7 | 2.89 | 3.15 | 2.84 | 0.06 | -0.03 | -0.01 | 1.96 | 1.22 | 1.06 | 0.10 | -0.08 | -0.16 | 1.766 | 0.400 | 23.09 | 9.7 |
| 5.8 | 1.79 | 2.75 | 2.83 | 0.07 | -0.03 | 0.30 | 1.33 | 1.00 | 0.76 | -0.02 | 0.02 | -0.08 | 1.601 | 0.322 | 18.95 | 7.2 |
| 5.9 | 2.54 | 3.12 | 3.18 | 0.16 | 0.05 | 0.27 | 1.24 | 0.94 | 1.09 | -0.23 | -0.16 | 0.07 | 1.745 | 0.312 | 18.64 | 8.7 |
| 6.0 | 2.55 | 3.51 | 3.28 | 0.22 | 0.38 | 0.25 | 1.34 | 1.17 | 1.19 | -0.08 | -0.04 | 0.21 | 1.797 | 0.344 | 20.91 | 9.6 |
| 6.1 | 2.63 | 3.58 | 3.35 | 0.09 | 0.31 | 0.35 | 1.59 | 1.83 | 1.35 | 0.54 | 0.45 | 0.73 | 1.837 | 0.433 | 26.76 | 10.8 |
| 6.2 | 2.90 | 3.54 | 3.24 | -0.13 | -0.06 | -0.04 | 1.88 | 1.43 | 1.40 | 0.00 | 0.34 | 0.54 | 1.845 | 0.425 | 26.73 | 11.1 |
| 6.3 | 2.37 | 2.86 | 2.73 | -0.24 | -0.22 | -0.90 | 1.70 | 1.97 | 2.11 | -0.11 | 0.23 | 0.69 | 1.722 | 0.559 | 35.68 | 11.8 |
| 6.4 | 2.25 | 2.85 | 3.09 | 0.07 | -0.24 | -0.30 | 1.40 | 1.54 | 1.51 | -0.13 | 0.12 | 0.02 | 1.709 | 0.434 | 28.16 | 9.3 |
| 6.5 | 2.23 | 2.35 | 2.04 | 0.04 | 0.11 | -0.12 | 1.33 | 1.22 | 1.20 | -0.25 | 0.10 | 0.22 | 1.540 | 0.406 | 26.76 | 7.0 |
| 6.6 | 2.44 | 3.26 | 2.71 | 0.32 | -0.01 | -0.43 | 1.48 | 1.09 | 1.32 | -0.15 | 0.03 | -0.01 | 1.716 | 0.378 | 25.30 | 8.9 |
| 6.7 | 2.52 | 3.85 | 2.65 | 0.28 | -0.08 | -0.36 | 1.32 | 2.08 | 1.49 | 0.14 | -0.02 | -0.53 | 1.792 | 0.455 | 30.86 | 10.2 |
| 6.8 | 2.03 | 3.21 | 2.91 | 0.38 | -0.02 | -0.24 | 2.72 | 2.27 | 1.46 | 0.21 | -0.34 | -0.68 | 1.757 | 0.611 | 42.14 | 12.3 |
| 6.9 | 2.30 | 2.83 | 2.88 | 0.28 | -0.15 | 0.00 | 1.59 | 2.16 | 1.44 | 0.51 | -0.02 | -0.32 | 1.711 | 0.507 | 35.42 | 10.0 |
| 7.0 | 1.87 | 2.66 | 2.56 | 0.08 | -0.16 | 0.09 | 1.61 | 1.78 | 1.42 | 0.15 | 0.03 | 0.03 | 1.615 | 0.497 | 35.23 | 8.9 |
| 7.1 | 2.00 | 2.00 | 2.83 | 0.02 | -0.06 | 0.33 | 0.97 | 2.12 | 1.53 | 0.18 | -0.06 | -0.21 | 1.585 | 0.485 | 34.89 | 8.7 |
| 7.2 | 2.13 | 1.44 | 2.41 | -0.13 | 0.07 | 0.54 | 0.82 | 1.98 | 1.42 | 0.15 | -0.03 | -0.19 | 1.488 | 0.472 | 34.43 | 8.4 |
| 7.3 | 2.51 | 2.03 | 2.86 | 0.06 | -0.06 | 0.27 | 0.89 | 1.67 | 1.21 | 0.17 | -0.03 | 0.08 | 1.618 | 0.390 | 28.83 | 7.9 |
| 7.4 | 2.57 | 2.25 | 3.05 | -0.01 | -0.03 | 0.14 | 0.94 | 1.16 | 1.48 | 0.07 | -0.09 | 0.10 | 1.659 | 0.360 | 26.98 | 7.8 |
| 7.5 | 2.52 | 2.27 | 3.17 | -0.04 | 0.09 | 0.25 | 1.07 | 1.34 | 1.73 | 0.23 | 0.09 | 0.13 | 1.680 | 0.411 | 31.21 | 8.6 |
| 7.6 | 2.65 | 2.60 | 2.78 | -0.23 | 0.14 | 0.46 | 0.97 | 1.13 | 1.33 | 0.00 | -0.23 | 0.18 | 1.671 | 0.342 | 26.35 | 7.9 |
| 7.7 | 2.67 | 2.23 | 2.01 | -0.06 | 0.08 | -0.12 | 1.03 | 1.30 | 1.72 | 0.04 | 0.23 | 0.49 | 1.576 | 0.428 | 33.41 | 8.0 |
| 7.8 | 2.69 | 2.29 | 2.23 | -0.17 | -0.07 | -0.28 | 1.32 | 0.90 | 1.35 | 0.03 | 0.34 | 0.26 | 1.595 | 0.374 | 29.55 | 7.4 |
| 7.9 | 2.76 | 2.53 | 2.38 | 0.01 | -0.04 | -0.35 | 1.03 | 0.91 | 1.60 | 0.02 | 0.10 | 0.42 | 1.640 | 0.360 | 28.84 | 8.1 |
| 8.0 | 2.62 | 2.62 | 2.63 | -0.19 | -0.12 | -0.23 | 0.99 | 0.83 | 1.31 | -0.07 | 0.13 | -0.03 | 1.650 | 0.316 | 25.65 | 7.4 |
| 8.1 | 2.90 | 2.78 | 2.70 | 0.03 | 0.00 | -0.23 | 1.20 | 1.01 | 1.14 | -0.14 | 0.04 | 0.07 | 1.703 | 0.328 | 26.94 | 8.2 |
| 8.2 | 2.96 | 2.92 | 2.84 | 0.04 | -0.13 | -0.35 | 1.39 | 1.01 | 1.25 | -0.04 | -0.04 | 0.08 | 1.740 | 0.349 | 29.03 | 8.8 |
| 8.3 | 3.05 | 3.17 | 3.01 | 0.16 | -0.10 | -0.43 | 1.45 | 0.95 | 1.31 | -0.08 | -0.01 | -0.06 | 1.789 | 0.346 | 29.11 | 9.4 |
| 8.4 | 2.88 | 3.27 | 2.91 | 0.02 | -0.02 | -0.23 | 1.68 | 1.23 | 1.28 | -0.11 | -0.08 | 0.08 | 1.781 | 0.392 | 33.40 | 9.8 |
| 8.5 | 3.07 | 3.23 | 3.25 | -0.03 | 0.30 | -0.31 | 1.81 | 1.08 | 1.27 | -0.26 | -0.06 | -0.16 | 1.824 | 0.380 | 32.71 | 10.2 |
| 8.6 | 2.30 | 2.97 | 3.12 | 0.17 | -0.04 | 0.08 | 2.08 | 1.83 | 1.78 | 0.02 | 0.17 | -0.32 | 1.756 | 0.540 | 47.10 | 11.2 |
| 8.7 | 2.30 | 3.06 | 2.83 | 0.26 | -0.35 | -0.08 | 1.15 | 1.46 | 1.76 | 0.18 | -0.17 | -0.23 | 1.706 | 0.426 | 37.57 | 9.0 |
| 8.8 | 2.23 | 3.19 | 2.74 | 0.21 | 0.29 | -0.18 | 1.61 | 1.60 | 1.97 | 0.06 | -0.18 | -0.22 | 1.723 | 0.501 | 44.68 | 10.2 |
| 8.9 | 2.22 | 2.92 | 2.40 | -0.05 | -0.33 | -0.03 | 0.85 | 1.55 | 1.35 | 0.17 | -0.19 | -0.33 | 1.631 | 0.383 | 34.54 | 7.7 |
| 9.0 | 2.63 | 3.23 | 2.78 | -0.06 | -0.08 | -0.25 | 0.91 | 1.41 | 1.41 | 0.20 | -0.12 | -0.27 | 1.734 | 0.358 | 32.64 | 8.7 |
| 9.1 | 2.97 | 3.55 | 3.20 | 0.01 | -0.11 | -0.21 | 1.08 | 1.78 | 1.57 | 0.09 | -0.23 | -0.64 | 1.843 | 0.400 | 36.94 | 10.6 |
| 9.2 | 3.17 | 3.47 | 2.89 | -0.13 | 0.02 | 0.10 | 1.03 | 1.88 | 1.53 | 0.07 | -0.13 | -0.61 | 1.827 | 0.405 | 37.80 | 10.6 |
| 9.3 | 3.16 | 3.04 | 2.97 | -0.07 | 0.10 | 0.47 | 1.38 | 1.53 | 1.50 | -0.03 | -0.06 | -0.30 | 1.796 | 0.409 | 38.55 | 10.3 |
| 9.4 | 3.76 | 3.71 | 3.37 | 0.03 | -0.01 | 0.22 | 1.09 | 1.78 | 1.63 | -0.02 | 0.03 | -0.22 | 1.940 | 0.386 | 36.82 | 11.9 |
| 9.5 | 3.17 | 3.56 | 3.48 | -0.04 | -0.09 | 0.25 | 1.15 | 1.88 | 1.79 | 0.07 | -0.08 | -0.07 | 1.893 | 0.425 | 40.90 | 11.5 |
| 9.6 | 3.58 | 3.72 | 3.49 | -0.14 | 0.00 | 0.11 | 1.96 | 2.16 | 1.97 | 0.07 | -0.04 | 0.04 | 1.966 | 0.516 | 50.19 | 13.2 |
| 9.7 | 3.78 | 3.86 | 3.44 | -0.15 | -0.13 | 0.33 | 2.01 | 2.37 | 2.09 | 0.06 | -0.09 | -0.12 | 1.996 | 0.541 | 53.15 | 13.9 |
| 9.8 | 3.57 | 4.11 | 3.93 | -0.12 | -0.07 | 0.39 | 2.25 | 2.53 | 2.48 | -0.14 | -0.15 | -0.09 | 2.053 | 0.590 | 58.58 | 15.1 |
| 9.9 | 3.43 | 3.73 | 3.58 | -0.01 | -0.04 | 0.12 | 2.55 | 2.89 | 2.84 | -0.16 | -0.22 | 0.05 | 2.013 | 0.686 | 68.80 | 15.7 |
| 10.0 | 3.41 | 3.63 | 3.18 | -0.07 | 0.12 | 0.10 | 2.59 | 3.58 | 3.00 | 0.14 | -0.38 | 0.06 | 1.998 | 0.765 | 77.54 | 16.6 |
| 10.1 | 3.38 | 3.58 | 3.18 | -0.13 | 0.20 | 0.13 | 2.73 | 2.82 | 2.68 | 0.07 | -0.13 | 0.09 | 1.966 | 0.697 | 71.36 | 15.3 |
| 10.2 | 3.37 | 3.99 | 3.57 | -0.11 | 0.31 | 0.00 | 2.42 | 3.11 | 2.69 | -0.15 | -0.06 | 0.02 | 2.025 | 0.676 | 69.88 | 15.7 |
| 10.3 | 3.80 | 3.88 | 3.79 | -0.15 | 0.34 | 0.17 | 3.20 | 3.76 | 3.42 | -0.11 | 0.10 | 0.11 | 2.119 | 0.817 | 85.24 | 18.5 |
| 10.4 | 3.34 | 3.49 | 3.24 | 0.21 | 0.02 | 0.58 | 3.19 | 3.44 | 3.39 | -0.22 | -0.09 | 0.09 | 2.011 | 0.830 | 87.51 | 17.6 |
| 10.5 | 3.59 | 3.84 | 3.16 | -0.04 | 0.33 | 0.02 | 4.00 | 4.50 | 3.86 | 0.29 | -0.29 | 0.38 | 2.117 | 0.973 | 103.59 | 20.6 |
| 10.6 | 3.60 | 3.72 | 3.33 | 0.03 | 0.85 | -0.02 | 3.60 | 3.45 | 3.66 | -0.09 | 0.16 | 0.01 | 2.072 | 0.861 | 92.48 | 18.7 |
| 10.7 | 3.63 | 4.43 | 2.25 | 0.41 | -0.12 | 0.54 | 4.43 | 6.52 | 6.37 | 0.11 | 1.01 | 0.46 | 2.253 | 1.281 | 138.95 | 26.3 |
| 10.8 | 2.10 | 2.14 | 0.86 | -0.80 | -0.46 | 0.33 | 5.43 | 7.66 | 5.28 | 0.25 | 0.83 | 0.01 | 2.007 | 1.526 | 167.01 | 29.3 |
| 10.9 | 1.05 | -0.72 | 0.94 | -0.12 | -0.24 | 0.26 | 4.50 | 5.69 | 4.00 | -0.47 | 0.02 | 0.20 | 1.608 | 1.471 | 162.47 | 28.1 |
| 11.0 | 0.14 | -0.64 | 0.20 | 0.16 | 0.04 | -0.29 | 4.17 | 5.60 | 4.14 | -0.59 | -0.17 | 0.24 | 1.507 | 1.539 | 171.56 | 29.9 |
| 11.1 | 0.72 | -0.84 | 0.86 | 0.14 | -0.35 | 0.46 | 3.48 | 3.57 | 3.64 | -0.16 | 0.14 | 0.25 | 1.382 | 1.289 | 145.04 | 25.7 |
| 11.2 | 0.46 | -0.78 | 0.09 | 0.25 | 0.20 | -0.52 | 3.14 | 3.34 | 3.37 | 0.05 | 0.03 | 0.53 | 1.266 | 1.296 | 147.08 | 25.7 |
| 11.3 | 0.65 | -0.28 | 0.49 | 0.00 | -0.20 | -0.33 | 2.91 | 2.90 | 2.93 | 0.06 | 0.06 | 0.06 | 1.268 | 1.150 | 131.67 | 22.0 |
| 11.4 | 0.96 | 0.23 | 0.67 | 0.00 | -0.16 | -0.23 | 2.65 | 2.52 | 2.90 | -0.11 | -0.02 | 0.12 | 1.301 | 1.034 | 119.43 | 18.5 |
| 11.5 | 0.77 | 0.45 | 0.60 | -0.04 | 0.03 | -0.26 | 2.90 | 2.59 | 2.84 | 0.02 | -0.13 | -0.01 | 1.313 | 1.058 | 123.29 | 18.9 |
| 11.6 | 0.93 | 0.63 | 0.75 | 0.11 | -0.07 | -0.09 | 2.83 | 2.51 | 2.83 | -0.12 | 0.18 | -0.01 | 1.341 | 1.015 | 119.36 | 17.6 |
| 11.7 | 0.74 | 0.64 | 0.72 | 0.11 | -0.09 | -0.02 | 2.66 | 2.81 | 2.85 | -0.03 | 0.06 | 0.06 | 1.334 | 1.039 | 123.21 | 18.3 |
| 11.8 | 0.95 | 0.69 | 0.61 | 0.04 | -0.08 | -0.11 | 2.75 | 2.56 | 2.64 | 0.00 | -0.03 | 0.05 | 1.324 | 1.001 | 119.74 | 17.4 |
| 11.9 | 0.95 | 0.84 | 0.77 | 0.05 | 0.08 | -0.10 | 2.64 | 2.56 | 2.71 | -0.06 | -0.03 | 0.09 | 1.346 | 0.979 | 118.14 | 16.7 |
| 12.0 | 0.88 | 0.44 | 0.66 | 0.05 | 0.07 | -0.14 | 2.75 | 2.76 | 2.70 | -0.12 | 0.03 | -0.22 | 1.318 | 1.037 | 126.16 | 18.3 |
| 12.1 | 0.97 | 0.38 | 0.66 | 0.01 | 0.04 | 0.01 | 2.81 | 2.79 | 2.77 | -0.26 | 0.02 | -0.04 | 1.331 | 1.049 | 128.59 | 18.5 |
| 12.2 | 0.97 | 0.64 | 0.60 | 0.23 | 0.03 | -0.01 | 2.72 | 2.56 | 2.58 | 0.01 | 0.12 | 0.06 | 1.315 | 0.996 | 123.16 | 17.3 |
| 12.3 | 0.93 | 0.64 | 0.76 | 0.10 | -0.05 | 0.02 | 2.68 | 2.57 | 2.46 | 0.00 | 0.13 | 0.06 | 1.316 | 0.976 | 121.71 | 16.7 |
| 12.4 | 0.82 | 0.33 | 0.66 | 0.25 | -0.04 | -0.06 | 2.68 | 2.60 | 2.42 | 0.00 | 0.11 | -0.08 | 1.274 | 1.009 | 126.77 | 17.8 |
| 12.5 | 0.97 | 0.80 | 0.91 | 0.08 | -0.06 | -0.08 | 2.59 | 2.58 | 2.47 | 0.01 | -0.02 | -0.03 | 1.340 | 0.951 | 120.47 | 16.0 |
| 12.6 | 0.92 | 0.70 | 0.96 | 0.03 | -0.10 | 0.07 | 2.55 | 2.51 | 2.54 | -0.03 | 0.12 | -0.05 | 1.330 | 0.953 | 121.74 | 16.1 |
| 12.7 | 1.27 | 0.60 | 0.83 | 0.12 | 0.04 | -0.25 | 2.75 | 2.70 | 2.83 | -0.02 | 0.07 | 0.22 | 1.379 | 1.001 | 128.79 | 17.4 |
| 13.0 | 0.71 | 0.29 | 0.45 | -0.04 | 0.00 | -0.14 | 3.71 | 3.13 | 2.78 | 0.35 | -0.63 | -0.20 | 1.364 | 1.175 | 154.79 | 21.6 |
| 13.5 | -0.09 | -0.09 | -0.45 | 0.11 | 0.18 | -0.01 | 2.15 | 2.16 | 2.25 | -0.03 | 0.10 | 0.04 | 0.997 | 1.096 | 149.97 | 23.3 |
| 14.0 | -0.35 | -0.35 | -0.40 | -0.10 | -0.01 | 0.01 | 1.77 | 1.76 | 1.70 | 0.04 | -0.07 | 0.03 | 0.842 | 1.037 | 147.10 | 24.6 |
| 14.5 | -0.19 | -0.32 | -0.18 | 0.03 | 0.04 | -0.01 | 1.76 | 1.69 | 1.66 | 0.02 | 0.05 | 0.04 | 0.863 | 0.987 | 145.01 | 22.4 |
| 15.0 | -0.25 | -0.10 | -0.21 | 0.04 | -0.01 | -0.09 | 1.56 | 1.54 | 1.39 | 0.05 | 0.07 | -0.05 | 0.814 | 0.920 | 139.87 | 21.4 |
| 15.5 | -0.19 | -0.23 | -0.10 | -0.06 | -0.02 | 0.03 | 1.23 | 1.20 | 1.21 | 0.04 | 0.01 | -0.02 | 0.726 | 0.836 | 131.28 | 21.0 |
| 16.0 | -0.13 | -0.10 | -0.07 | 0.00 | 0.01 | -0.01 | 1.04 | 1.05 | 1.05 | 0.03 | 0.03 | -0.01 | 0.690 | 0.759 | 123.10 | 19.6 |
| 16.5 | -0.09 | -0.08 | -0.07 | -0.01 | -0.02 | 0.02 | 0.87 | 0.92 | 0.96 | 0.00 | -0.01 | 0.01 | 0.648 | 0.707 | 118.23 | 19.4 |
| 17.0 | 0.04 | -0.02 | 0.02 | 0.00 | 0.00 | 0.00 | 0.81 | 0.83 | 0.79 | 0.01 | -0.01 | -0.02 | 0.643 | 0.631 | 108.69 | 17.0 |
| 17.5 | 0.05 | 0.04 | 0.11 | -0.03 | -0.02 | 0.06 | 0.78 | 0.81 | 0.74 | -0.05 | 0.00 | 0.02 | 0.650 | 0.596 | 105.70 | 15.6 |
| 18.0 | 0.15 | 0.10 | 0.13 | 0.00 | 0.01 | 0.00 | 0.72 | 0.71 | 0.72 | -0.03 | -0.01 | 0.04 | 0.653 | 0.549 | 100.09 | 13.9 |
| 18.5 | 0.08 | 0.04 | 0.05 | -0.01 | 0.04 | 0.00 | 0.65 | 0.65 | 0.71 | 0.01 | 0.01 | 0.04 | 0.604 | 0.554 | 103.85 | 16.1 |
| 19.0 | 0.17 | 0.15 | 0.18 | 0.02 | 0.01 | -0.05 | 0.60 | 0.64 | 0.66 | -0.01 | -0.04 | 0.02 | 0.641 | 0.495 | 95.31 | 12.7 |
| 19.5 | 0.21 | 0.19 | 0.23 | 0.00 | 0.01 | -0.03 | 0.53 | 0.54 | 0.57 | -0.02 | 0.00 | -0.01 | 0.631 | 0.434 | 85.73 | 11.4 |
| 20.0 | 0.24 | 0.23 | 0.21 | 0.00 | 0.00 | 0.00 | 0.52 | 0.52 | 0.55 | 0.00 | -0.01 | 0.00 | 0.632 | 0.418 | 84.74 | 10.9 |
| 20.5 | 0.26 | 0.27 | 0.26 | 0.00 | 0.00 | 0.00 | 0.45 | 0.46 | 0.51 | -0.01 | 0.02 | 0.01 | 0.633 | 0.373 | 77.56 | 9.8 |
| 21.0 | 0.29 | 0.28 | 0.29 | 0.01 | 0.00 | -0.01 | 0.37 | 0.41 | 0.44 | 0.00 | 0.00 | 0.01 | 0.625 | 0.323 | 68.76 | 8.9 |
| 21.5 | 0.33 | 0.31 | 0.30 | 0.01 | 0.01 | -0.01 | 0.40 | 0.41 | 0.40 | -0.02 | 0.01 | 0.00 | 0.643 | 0.314 | 68.41 | 8.1 |
| 22.0 | 0.35 | 0.34 | 0.33 | 0.01 | 0.00 | 0.00 | 0.34 | 0.33 | 0.34 | -0.01 | 0.01 | -0.01 | 0.639 | 0.264 | 58.82 | 7.3 |
| 22.5 | 0.39 | 0.38 | 0.37 | 0.02 | 0.00 | 0.01 | 0.30 | 0.31 | 0.31 | -0.02 | 0.00 | -0.01 | 0.657 | 0.234 | 53.26 | 6.2 |
| 23.0 | 0.42 | 0.41 | 0.39 | 0.02 | 0.00 | 0.00 | 0.27 | 0.27 | 0.28 | 0.00 | 0.01 | 0.01 | 0.669 | 0.206 | 48.05 | 5.4 |
| 23.5 | 0.45 | 0.44 | 0.43 | 0.02 | 0.00 | 0.00 | 0.27 | 0.27 | 0.27 | 0.00 | 0.00 | 0.01 | 0.691 | 0.197 | 46.85 | 4.6 |
| 24.0 | 0.46 | 0.46 | 0.46 | 0.01 | 0.00 | 0.00 | 0.28 | 0.25 | 0.26 | 0.01 | 0.00 | 0.00 | 0.703 | 0.188 | 45.63 | 4.2 |
| 24.5 | 0.48 | 0.48 | 0.48 | 0.02 | -0.01 | 0.00 | 0.25 | 0.26 | 0.24 | 0.01 | 0.00 | 0.00 | 0.713 | 0.177 | 44.04 | 3.8 |
| 25.0 | 0.49 | 0.49 | 0.49 | 0.01 | 0.00 | 0.00 | 0.23 | 0.24 | 0.23 | 0.01 | 0.01 | 0.00 | 0.719 | 0.163 | 41.29 | 3.5 |

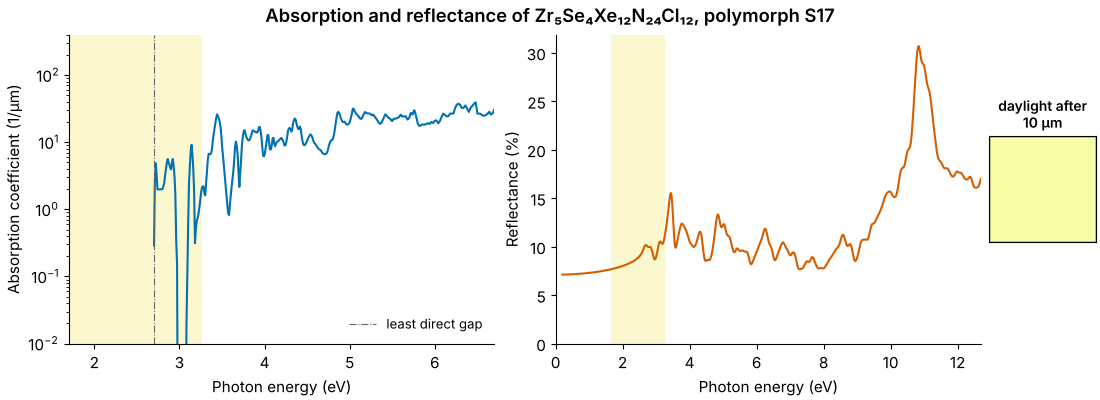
The absorption coefficient of the mean permittivity (left), and the reflectance face on as a mean over polarisations, smoothed by 0.05 eV (middle), moved up by 0.53 eV to HSE06's gap. Yellow marks the visible range. The square is the colour of daylight after 10 µm of the crystal, with no loss to reflection.

Daylight that has passed 10 µm of the crystal has the CIELAB coordinates L* 100, a* -19, b* 44, which is yellow-green. With no shift it has L* 71, a* 49, b* 59, which is orange. Daylight and the eye are the CIE's standards, D65 and the observer of 1931.

These are the most prominent peaks of the mean ε₂ between bands below 13 eV, after smoothing by 0.1 eV. The shares are those of the transitions within 0.25 eV of each, by the shells on which they start and end.

| Energy (eV) | ε₂ | Largest shares |
| --- | --- | --- |
| 3.44 | 1.14 | Se p → Zr d 44%, Cl p → Zr d 12% and Xe p → Zr d 9% |
| 4.34 | 1.21 | Se p → Zr d 33%, Xe p → Zr d 21% and Cl p → Zr d 14% |
| 5.08 | 1.77 | Xe p → Zr d 29%, Se p → Zr d 19% and Cl p → Zr d 16% |
| 6.32 | 1.76 | Xe p → Zr d 18%, Cl p → Zr d 15% and Se p → N p 15% |
| 8.64 | 1.70 | Cl p → N p 17% and Cl p → Zr d 15% |
| 10.80 | 5.67 | N p → N p 30% and Xe p → Xe d 12% |

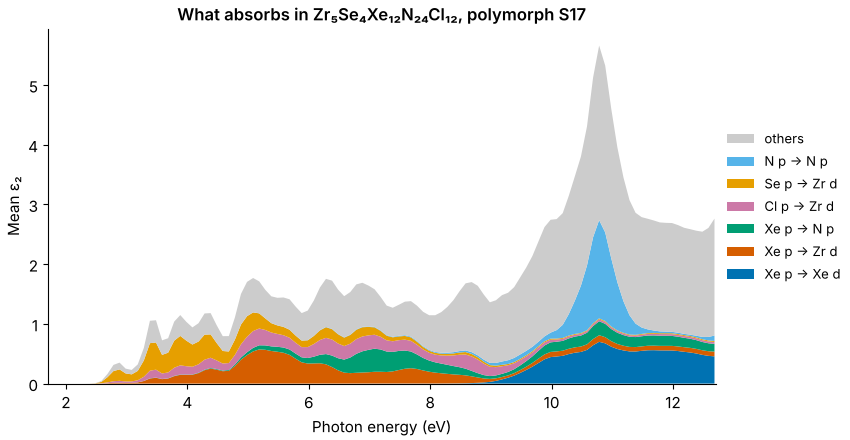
The mean ε₂, moved up by 0.53 eV to HSE06's gap, smoothed by 0.1 eV and split by the shells on which its transitions start and end. The shares are those at the coarser mesh's points, by the states' weights in the atoms' spheres.

#### Energy loss and films

A fast electron loses energy in proportion to −Im(1/ε), which peaks at a plasmon, where ε₁ passes through zero. A peak at which ε₁ stays far from zero comes from transitions between bands, and the main plasmon can lie above the range shown. Local fields, which are left out, move such peaks, and transitions above 30 eV count here only by their static part.

A free-standing film of thickness d passes the share |(1 − r²) e^(iδ) / (1 − r² e^(2iδ))|² of the light, with r = (√ε − 1)/(√ε + 1) and δ = 2π √ε d/λ. The table gives it in %, for the mean permittivity.

| Wavelength (nm) | 50 nm | 200 nm | 1000 nm |
| --- | --- | --- | --- |
| 193 | 17.5 | 0.1 | 0.0 |
| 248 | 32.1 | 1.6 | 0.0 |
| 355 | 47.3 | 7.8 | 0.0 |
| 405 | 67.0 | 95.8 | 66.9 |
| 486 | 71.9 | 69.5 | 77.1 |
| 589 | 79.4 | 86.3 | 95.9 |
| 656 | 82.6 | 97.4 | 73.9 |
| 1064 | 92.3 | 78.9 | 83.1 |
| 1550 | 96.2 | 75.4 | 86.5 |
| 2500 | 98.5 | 83.8 | 77.5 |

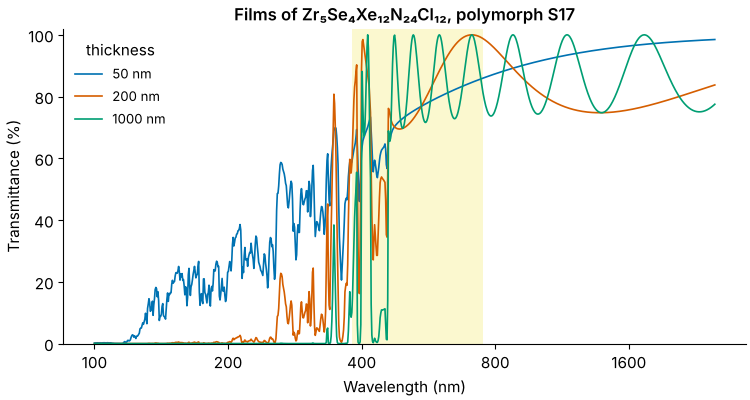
The transmittance of free-standing films of fine grains, with their interference fringes, moved up by 0.53 eV to HSE06's gap. Yellow marks the visible range.

#### Refractive index

Under the gap the principal indices are the roots of the tensor's eigenvalues, and the birefringence is the greatest less the least. The lattice's part, which lowers the index in the infrared, is left out.

| Wavelength (nm) | Least | Middle | Greatest | Mean | Birefringence |
| --- | --- | --- | --- | --- | --- |
| 486 | 1.752 | 1.890 | 1.962 | 1.868 | 0.210 |
| 589 | 1.725 | 1.795 | 1.874 | 1.798 | 0.149 |
| 656 | 1.715 | 1.776 | 1.849 | 1.780 | 0.134 |
| 1064 | 1.693 | 1.740 | 1.800 | 1.744 | 0.107 |
| 1550 | 1.687 | 1.731 | 1.787 | 1.735 | 0.100 |
| 2500 | 1.683 | 1.726 | 1.780 | 1.730 | 0.097 |
| 5000 | 1.682 | 1.724 | 1.777 | 1.728 | 0.096 |

The Abbe number is (n₅₈₉ − 1)/(n₄₈₆ − n₆₅₆) = 0.7978/0.08794 = 9. Infrared phonons and excitons, which are missing, would both lower it.

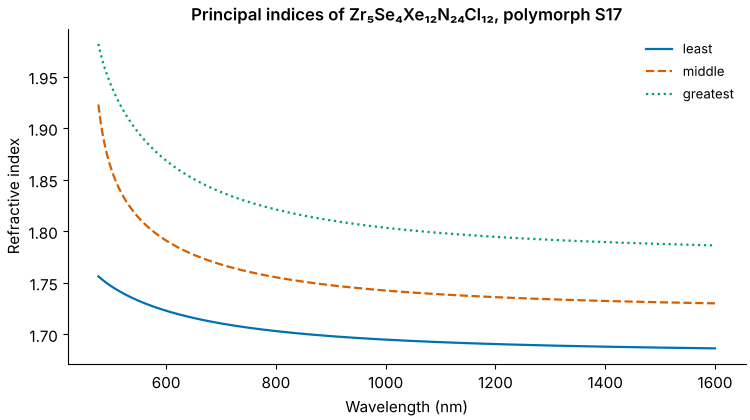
The three principal refractive indices where the crystal doesn't absorb by direct transitions, moved up by 0.53 eV to HSE06's gap. The lattice's part is left out.

Up to 2.03 eV the mean permittivity fits Sellmeier's form n² = 2.2927 + 0.6908 λ²/(λ² − 0.09226), with λ in µm, and misses by 2.1e-04 as a root mean square. From it come the group index, n − λ dn/dλ, and the dispersion of the group velocity, λ³/(2πc²) d²n/dλ². The lattice's part, which turns the dispersion negative in the infrared, is left out.

| Wavelength (nm) | Index | Group index | Dispersion (fs²/mm) |
| --- | --- | --- | --- |
| 656 | 1.781 | 1.916 | 629 |
| 1064 | 1.745 | 1.783 | 240 |
| 1550 | 1.735 | 1.752 | 143 |
| 2500 | 1.730 | 1.736 | 82 |

#### Excitons

The gap is indirect, so this is the exciton between the two band edges, and not the one that light makes directly. The band structure's run gave the edges' curvatures along x, y and z, as inverse masses in units of the free electron's: 0.231, 0.068, 0.163 for holes and 0.404, 0.010, 0.026 for electrons. Their means are 0.154 and 0.147, so the reduced mass is μ = 1/(0.154 + 0.147) = 3.326. With the electronic permittivity ε = 2.98, the hydrogen model binds an exciton by 13.606 eV × μ/ε² = 5084 meV, at a radius of 0.529 Å × ε/μ = 0.5 Å. That radius is under 8 Å, the least at which the model is trusted here, so the number only says that the exciton is tightly bound.

#### As a solar absorber

A film of thickness d with a mirror behind it absorbs the share 1 − exp(−2αd) of each energy in the standard spectrum AM1.5G (ASTM G173, 1000 W/m²), which gives its short-circuit current J. Its dark current is taken as the emission of a perfect absorber with its gap of 2.7011 eV, without spin–orbit coupling, at 300 K: J₀ = 2πq (kT)³ (x² + 2x + 2) exp(−x)/(h³c²) = 1.28e-39 mA/cm², with q the electron's charge and x the gap over kT. So a weak edge lowers the current, and isn't allowed to raise the open-circuit voltage, V = kT ln(J/J₀ + 1)/q. The efficiency is the greatest power on the diode's curve, J × V × the fill factor, over the sunlight's. All the sunlight above the gap would give 4.0 mA/cm² and 8.8%, which is Shockley and Queisser's limit. Defects, reflection and transport are left out.

| Thickness (nm) | J (mA/cm²) | Share of the light above the gap (%) | V (V) | Fill factor | Efficiency (%) |
| --- | --- | --- | --- | --- | --- |
| 50 | 1.04 | 26 | 2.316 | 0.939 | 2.3 |
| 100 | 1.63 | 41 | 2.328 | 0.939 | 3.6 |
| 200 | 2.27 | 57 | 2.336 | 0.940 | 5.0 |
| 500 | 2.95 | 74 | 2.343 | 0.940 | 6.5 |
| 1000 | 3.20 | 80 | 2.345 | 0.940 | 7.0 |
| 2000 | 3.30 | 83 | 2.346 | 0.940 | 7.3 |
| 5000 | 3.38 | 85 | 2.347 | 0.940 | 7.4 |

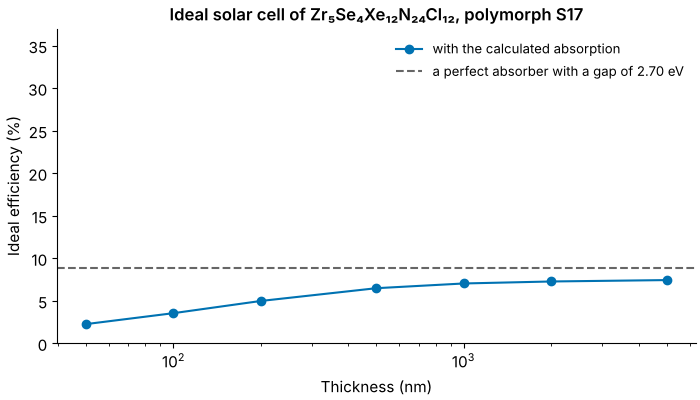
An ideal solar cell's efficiency against the film's thickness, with two passes of the light and a perfect absorber's dark current.

#### Error bars

Each value was found again from the coarser mesh's spectrum, and with the gap raised by its own error bar. Its error bar is the root of the sum of the two changes' squares. That covers the sampling of the Brillouin zone alone, and not along a₂ and a₃, where both meshes have the same count. The last column has each value with r²SCAN+rVV10's own gap, and so shows how much it hangs on the functional. Neither covers excitons, local fields or the lattice's motion.

|  | Finer mesh | Coarser mesh | Gap raised by its error bar | ± | With no shift |
| --- | --- | --- | --- | --- | --- |
| Mean electronic permittivity after the shift | 2.983 | 2.949 | 2.975 | 0.035 | 3.132 |
| Least principal permittivity | 2.827 | 2.792 | 2.820 | 0.035 | 2.946 |
| Greatest principal permittivity | 3.155 | 3.124 | 3.145 | 0.033 | 3.338 |
| Mean index at 589 nm | 1.7978 | 1.7873 | 1.7935 | 0.0113 | – |
| Birefringence at 589 nm without local fields | 0.1488 | 0.1513 | 0.1459 | 0.0038 | – |
| Abbe number | 9.1 | 8.9 | 9.8 | 0.7 | – |
| Energy at which absorption first reaches 1 per µm (eV) | 2.704 | 2.709 | 2.734 | 0.030 | 2.168 |
| Absorption 0.5 eV above the least direct gap (1/µm) | 0.65 | 0.71 | 0.62 | 0.07 | 0.54 |
| Absorption 1 eV above the least direct gap (1/µm) | 1.86 | 1.49 | 2.57 | 0.80 | 1.46 |
| Ideal solar efficiency of a 500 nm film (%) | 6.49 | 6.47 | 6.17 | 0.32 | 13.81 |
| Ideal solar efficiency of a 2 µm film (%) | 7.28 | 7.26 | 6.86 | 0.42 | 16.03 |
| Solar limit of a perfect absorber with the same gap (%) | 8.80 | 8.80 | 8.23 | 0.58 | 19.26 |
| Reflectance at 589 nm (%) | 8.14 | 7.98 | 8.07 | 0.16 | 10.08 |

The error bar of HSE06's gaps is the 0.0327 eV between its two meshes, and covers the mesh alone.

#### Limits

The shift rests on HSE06. Another hybrid can give another gap, which the error bars don't cover.

The exciton's radius is too small for the hydrogen model, so its binding is only a rough size.

Local fields differ between the axes, so they can change the birefringence by far more than its error bar here. A self-consistent response to a field includes them, and this spectrum doesn't.



Further known sources of error: the limited number of empty bands.

## Carrier masses of Zr5Se4Xe12N24Cl12 (S17)

The bands are VASP's, in r²SCAN, with a Hubbard U where the polymorph has one.

The values are those of state S17, which stands for the polymorph.

### The bands

The cell, in Å, is the one relaxed in r²SCAN+rVV10, with 57 atoms. Tensors below are in its Cartesian frame, directions in square brackets are the nearest short multiples of its vectors, within 8°, and k-points are fractions of its reciprocal vectors.

```
   10.5017     0.0009     0.0095
   -1.0480    13.1649     0.0139
   -1.9435    -5.9340    13.0823
```

The density was found in r²SCAN without spin–orbit coupling, in VASP, with plane waves to 500 eV on a 3×3×2 mesh. rVV10, which serves the forces, is left out.

VASP printed these iterations, with the energy, its change and the residuals:

```
       N       E                     dE             d eps       ncg     rms          rms(c)
DAV:   1    -0.799100661691E+03   -0.79910E+03   -0.12044E+01  5490   0.115E+01    0.393E+00
DAV:   2    -0.798806230339E+03    0.29443E+00   -0.78695E-01  6615   0.260E+00    0.240E+00
DAV:   3    -0.798804434892E+03    0.17954E-02   -0.16777E-01  6735   0.970E-01    0.128E+00
DAV:   4    -0.798802965522E+03    0.14694E-02   -0.36885E-02  6795   0.488E-01    0.269E-01
DAV:   5    -0.798802628756E+03    0.33677E-03   -0.97018E-03  6885   0.223E-01    0.141E-01
DAV:   6    -0.798802335725E+03    0.29303E-03   -0.12128E-03  6075   0.899E-02    0.831E-02
DAV:   7    -0.798801971517E+03    0.36421E-03   -0.46258E-04  6000   0.779E-02    0.207E-02
DAV:   8    -0.798801909807E+03    0.61710E-04   -0.31275E-04  4770   0.395E-02    0.226E-02
DAV:   9    -0.798801870724E+03    0.39083E-04   -0.73294E-05  3480   0.321E-02    0.986E-03
DAV:  10    -0.798801834850E+03    0.35874E-04   -0.82924E-05  3630   0.423E-02    0.709E-03
DAV:  11    -0.798801849115E+03   -0.14266E-04   -0.16646E-04  3570   0.280E-02    0.132E-02
DAV:  12    -0.798801849421E+03   -0.30524E-06   -0.15953E-05  3000   0.160E-02
   1 F= -.79880185E+03 E0= -.79880185E+03  d E =-.591136E-42
```

Transport needs the bands' slopes within a few kT of each edge, which a uniform mesh smooths over where a valley is narrow. So the levels were found on a 4×4×4 mesh. No band bends sharply enough near an edge to need a finer spacing there. The mesh has 36 distinct k-points. 20 valence and 7 conduction bands come within 1.2 eV of the edges, and BoltzTraP2 fitted each by a Fourier series that reaches 97 Å in real space. The density, the levels and the fit took 3600 s on 60 CPUs (AMD EPYC).

These are the levels in eV that VASP returned at those k-points, beginning with the nearest to either edge. V1 is the highest valence level and C1 the lowest conduction level.

| k | V3 | V2 | V1 | C1 | C2 | C3 |
| --- | --- | --- | --- | --- | --- | --- |
| (0.5, 0.5, 0.5) | −1.8550 | −1.7831 | −1.6255 | 0.5111 | 1.0122 | 1.1831 |
| (0.5, 0, 0) | −1.8500 | −1.7808 | −1.6226 | 0.5113 | 1.0230 | 1.1781 |
| (0.5, 0.25, −0.25) | −1.8527 | −1.7817 | −1.6240 | 0.5112 | 1.0174 | 1.1806 |
| (0.5, 0.5, 0.25) | −1.8556 | −1.7873 | −1.6322 | 0.5123 | 1.0115 | 1.1830 |
| (0.5, 0.25, 0) | −1.8530 | −1.7863 | −1.6306 | 0.5124 | 1.0168 | 1.1806 |
| (0.5, 0, 0.25) | −1.8493 | −1.7855 | −1.6303 | 0.5125 | 1.0234 | 1.1781 |
| (0.5, 0.25, 0.5) | −1.8523 | −1.7860 | −1.6319 | 0.5125 | 1.0179 | 1.1807 |
| (0.5, 0.5, 0) | −1.8563 | −1.7917 | −1.6386 | 0.5134 | 1.0109 | 1.1829 |
| (0.5, 0.25, 0.25) | −1.8525 | −1.7910 | −1.6383 | 0.5136 | 1.0172 | 1.1807 |
| (0.5, 0, 0.5) | −1.8483 | −1.7907 | −1.6380 | 0.5138 | 1.0239 | 1.1781 |
| (0.25, −0.25, 0.25) | −1.8243 | −1.7611 | −1.6468 | 0.5661 | 0.9492 | 1.2902 |
| (0.25, 0, 0) | −1.8247 | −1.7582 | −1.6476 | 0.5662 | 0.9521 | 1.2914 |
| (0.25, 0.5, 0.5) | −1.8272 | −1.7611 | −1.6487 | 0.5661 | 0.9423 | 1.2960 |
| (0.25, 0.25, −0.25) | −1.8277 | −1.7580 | −1.6496 | 0.5662 | 0.9451 | 1.2972 |
| (0.25, 0, 0.25) | −1.8214 | −1.7637 | −1.6534 | 0.5674 | 0.9514 | 1.2918 |
| (0.25, −0.25, 0.5) | −1.8212 | −1.7665 | −1.6538 | 0.5673 | 0.9496 | 1.2902 |
| (0.25, −0.25, 0) | −1.8276 | −1.7647 | −1.6539 | 0.5673 | 0.9498 | 1.2896 |
| (0.25, 0.5, 0.25) | −1.8309 | −1.7640 | −1.6546 | 0.5673 | 0.9419 | 1.2957 |
| (0.25, 0, −0.25) | −1.8266 | −1.7612 | −1.6550 | 0.5675 | 0.9525 | 1.2915 |
| (0.25, 0.25, 0) | −1.8264 | −1.7636 | −1.6552 | 0.5673 | 0.9446 | 1.2969 |
| (0.25, 0.25, 0.5) | −1.8300 | −1.7605 | −1.6556 | 0.5675 | 0.9445 | 1.2976 |
| (0.25, 0.5, −0.25) | −1.8258 | −1.7666 | −1.6557 | 0.5672 | 0.9429 | 1.2954 |
| (0.25, 0, 0.5) | −1.8232 | −1.7672 | −1.6603 | 0.5687 | 0.9518 | 1.2919 |
| (0.25, −0.25, −0.25) | −1.8243 | −1.7707 | −1.6607 | 0.5685 | 0.9502 | 1.2897 |
| (0.25, 0.25, 0.25) | −1.8289 | −1.7664 | −1.6608 | 0.5686 | 0.9440 | 1.2973 |
| (0.25, 0.5, 0) | −1.8297 | −1.7700 | −1.6612 | 0.5684 | 0.9424 | 1.2951 |
| (0, 0.5, 0.5) | −1.7939 | −1.7360 | −1.6784 | 0.6203 | 0.9110 | 1.4165 |
| (0, 0.25, −0.25) | −1.7937 | −1.7336 | −1.6794 | 0.6204 | 0.9160 | 1.4120 |
| (0, 0, 0) | −1.7934 | −1.7313 | −1.6804 | 0.6205 | 0.9212 | 1.4081 |
| (0, 0.25, 0.5) | −1.7928 | −1.7389 | −1.6835 | 0.6215 | 0.9157 | 1.4122 |
| (0, 0, 0.25) | −1.7919 | −1.7373 | −1.6845 | 0.6216 | 0.9208 | 1.4082 |
| (0, 0.5, 0.25) | −1.7938 | −1.7421 | −1.6845 | 0.6214 | 0.9115 | 1.4163 |
| (0, 0.25, 0) | −1.7932 | −1.7403 | −1.6855 | 0.6214 | 0.9165 | 1.4119 |
| (0, 0, 0.5) | −1.7900 | −1.7451 | −1.6872 | 0.6228 | 0.9205 | 1.4084 |
| (0, 0.25, 0.25) | −1.7916 | −1.7477 | −1.6884 | 0.6226 | 0.9162 | 1.4121 |
| (0, 0.5, 0) | −1.7926 | −1.7506 | −1.6895 | 0.6224 | 0.9120 | 1.4160 |

BoltzTraP2 returned −1.6226 eV for the valence band's top and 0.5112 eV for the conduction band's bottom. Their difference is a gap of 2.134 eV, against 2.168 eV in the run that relaxed the cell, which had rVV10 and other settings. A semilocal gap is too narrow, and a hybrid functional widens it by mixing in exact exchange. In separate runs in our DFT code, the dielectric-dependent hybrid of r²SCAN made this state's gap 2.377 eV wider than r²SCAN did, so for transport the two sides were moved that much further apart. That matters only for carriers that heat excites across it, and leaves the masses as they are.

A series can swing between its points, so 20 further k-points beside the edges were calculated and kept out of the fit:

| k | V1 calculated | V1 fitted | C1 calculated | C1 fitted |
| --- | --- | --- | --- | --- |
| (−0.493, −0.018, −0.011) | −1.6228 | −1.6227 | 0.5113 | 0.5114 |
| (0.461, −0.013, 0.028) | −1.6233 | −1.6233 | 0.5129 | 0.5130 |
| (0.476, 0.048, −0.071) | −1.6231 | −1.6231 | 0.5119 | 0.5120 |
| (0.398, 0.088, 0.057) | −1.6302 | −1.6301 | 0.5226 | 0.5229 |
| (−0.493, −0.018, 0.239) | −1.6291 | −1.6291 | 0.5124 | 0.5123 |
| (0.461, −0.013, 0.278) | −1.6316 | −1.6316 | 0.5143 | 0.5143 |
| (0.476, 0.048, 0.179) | −1.6293 | −1.6293 | 0.5130 | 0.5130 |
| (0.398, 0.088, 0.307) | −1.6403 | −1.6402 | 0.5243 | 0.5246 |
| (−0.493, 0.232, −0.011) | −1.6293 | −1.6292 | 0.5122 | 0.5123 |
| (0.461, 0.237, 0.028) | −1.6320 | −1.6320 | 0.5141 | 0.5142 |
| (0.476, 0.298, −0.071) | −1.6303 | −1.6303 | 0.5128 | 0.5129 |
| (0.398, 0.338, 0.057) | −1.6412 | −1.6410 | 0.5241 | 0.5244 |
| (−0.493, 0.232, −0.261) | −1.6241 | −1.6240 | 0.5113 | 0.5113 |
| (0.461, 0.237, −0.222) | −1.6248 | −1.6248 | 0.5129 | 0.5129 |
| (0.476, 0.298, −0.321) | −1.6251 | −1.6250 | 0.5119 | 0.5119 |
| (0.398, 0.338, −0.193) | −1.6321 | −1.6321 | 0.5225 | 0.5228 |
| (−0.493, 0.482, 0.489) | −1.6257 | −1.6256 | 0.5112 | 0.5112 |
| (0.461, 0.487, −0.472) | −1.6262 | −1.6262 | 0.5128 | 0.5128 |
| (0.476, −0.452, 0.429) | −1.6257 | −1.6257 | 0.5118 | 0.5118 |
| (0.398, −0.412, −0.443) | −1.6323 | −1.6322 | 0.5224 | 0.5227 |

Over all the bands, weighted by how near each level is to its edge, the root mean square miss is 0.2 meV. The series doesn't overshoot the calculated edges.

### Valleys and band edges

A valley is a minimum of a band's distance from the gap. Minima with a barrier of under 15 meV between them count as one valley, which is placed at a point of symmetry if it holds one, and its depth is that of its lowest point. These lie within 0.3 eV of their edge. Copies are those that symmetry makes, less any that are joined in that way, and more copies or bands hold more carriers at the same energy.

| Carriers | k | Depth (eV) | Copies | Bands |
| --- | --- | --- | --- | --- |
| holes | (0.5, 0, 0) | 0.000 | 1 | 1 |
| holes | (0, 0, 0) | 0.109 | 1 | 1 |
| holes | (0, 0, 0.5) | 0.167 | 1 | 1 |
| electrons | (0.5, 0.5, 0.5) | 0.000 | 1 | 1 |

The highest valence band is 0.07 eV wide among the calculated points, and the lowest conduction band 0.11 eV.

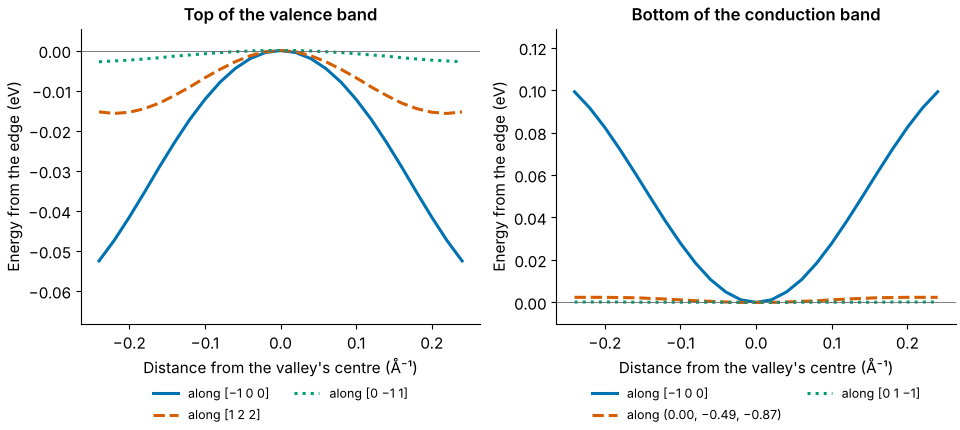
The interpolated bands of Zr5Se4Xe12N24Cl12 (S17) near each edge, in r²SCAN, along the three principal axes of that side's conductivity. Thick lines are the band at the edge, and thin ones any of the next three that come into view. The two panels have their own scales.

The band at the holes' edge, in eV from that edge, through k = (0.5, 0, 0):

| Distance (Å⁻¹) | Along [−1 0 0] | Along [1 2 2] | Along [0 −1 1] |
| --- | --- | --- | --- |
| −0.24 | −0.0525 | −0.0153 | −0.0028 |
| −0.22 | −0.0474 | −0.0157 | −0.0026 |
| −0.20 | −0.0416 | −0.0154 | −0.0024 |
| −0.18 | −0.0354 | −0.0145 | −0.0021 |
| −0.16 | −0.0290 | −0.0131 | −0.0018 |
| −0.14 | −0.0229 | −0.0112 | −0.0014 |
| −0.12 | −0.0172 | −0.0091 | −0.0011 |
| −0.10 | −0.0122 | −0.0068 | −0.0008 |
| −0.08 | −0.0079 | −0.0047 | −0.0005 |
| −0.06 | −0.0045 | −0.0028 | −0.0003 |
| −0.04 | −0.0020 | −0.0013 | −0.0001 |
| −0.02 | −0.0005 | −0.0003 | 0.0000 |
| 0.00 | 0.0000 | 0.0000 | 0.0000 |
| 0.02 | −0.0005 | −0.0003 | 0.0000 |
| 0.04 | −0.0020 | −0.0013 | −0.0001 |
| 0.06 | −0.0045 | −0.0028 | −0.0003 |
| 0.08 | −0.0079 | −0.0047 | −0.0005 |
| 0.10 | −0.0122 | −0.0068 | −0.0008 |
| 0.12 | −0.0172 | −0.0091 | −0.0011 |
| 0.14 | −0.0229 | −0.0112 | −0.0014 |
| 0.16 | −0.0290 | −0.0131 | −0.0018 |
| 0.18 | −0.0354 | −0.0145 | −0.0021 |
| 0.20 | −0.0416 | −0.0154 | −0.0024 |
| 0.22 | −0.0474 | −0.0157 | −0.0026 |
| 0.24 | −0.0525 | −0.0153 | −0.0028 |

Its rise is its mean move away from the gap at ±0.04 Å⁻¹, and a parabola has m/mₑ = 3.81 eV Å² × k² over that rise. These masses are the fitted series' at this one point, and the next section's average over all the warm carriers.

| Along | Rise (meV) | Mass (mₑ) |
| --- | --- | --- |
| [−1 0 0] | 2.00 | 3.0 |
| [1 2 2] | 1.30 | 4.7 |
| [0 −1 1] | 0.10 | flat |

The band at the electrons' edge, in eV from that edge, through k = (0.5, 0.5, 0.5):

| Distance (Å⁻¹) | Along [−1 0 0] | Along (0.00, −0.49, −0.87) | Along [0 1 −1] |
| --- | --- | --- | --- |
| −0.24 | 0.0992 | 0.0023 | 0.0001 |
| −0.22 | 0.0916 | 0.0023 | 0.0001 |
| −0.20 | 0.0824 | 0.0023 | 0.0001 |
| −0.18 | 0.0720 | 0.0022 | 0.0001 |
| −0.16 | 0.0609 | 0.0021 | 0.0000 |
| −0.14 | 0.0495 | 0.0018 | 0.0000 |
| −0.12 | 0.0383 | 0.0015 | 0.0000 |
| −0.10 | 0.0278 | 0.0011 | 0.0000 |
| −0.08 | 0.0184 | 0.0007 | 0.0000 |
| −0.06 | 0.0106 | 0.0004 | 0.0000 |
| −0.04 | 0.0048 | 0.0001 | −0.0001 |
| −0.02 | 0.0011 | −0.0001 | −0.0001 |
| 0.00 | −0.0001 | −0.0001 | −0.0001 |
| 0.02 | 0.0011 | −0.0001 | −0.0001 |
| 0.04 | 0.0048 | 0.0001 | −0.0001 |
| 0.06 | 0.0106 | 0.0004 | 0.0000 |
| 0.08 | 0.0184 | 0.0007 | 0.0000 |
| 0.10 | 0.0278 | 0.0011 | 0.0000 |
| 0.12 | 0.0383 | 0.0015 | 0.0000 |
| 0.14 | 0.0495 | 0.0018 | 0.0000 |
| 0.16 | 0.0609 | 0.0021 | 0.0000 |
| 0.18 | 0.0720 | 0.0022 | 0.0001 |
| 0.20 | 0.0824 | 0.0023 | 0.0001 |
| 0.22 | 0.0916 | 0.0023 | 0.0001 |
| 0.24 | 0.0992 | 0.0023 | 0.0001 |

Its rises and masses are found in the same way.

| Along | Rise (meV) | Mass (mₑ) |
| --- | --- | --- |
| [−1 0 0] | 4.90 | 1.2 |
| (0.00, −0.49, −0.87) | 0.20 | flat |
| [0 1 −1] | 0.00 | flat |

### Effective masses

The mass that counts for conduction averages over every valley and band that the carriers occupy. With one time τ between collisions, σ = ne²τ/m, so the calculated σ/τ and n give the tensor 1/m without any knowledge of τ.

For holes at 300 K, BoltzTraP2 returned these densities and conductivities, with σ/τ in 10¹⁶ S/(m s):

| Fermi level into the band (eV) | Holes per cm³ | xx | xy | xz | yy | yz | zz |
| --- | --- | --- | --- | --- | --- | --- | --- |
| −0.270 | 1.16×10¹⁶ | 0.0054 | −0.0001 | −0.0001 | 0.0002 | 0.0003 | 0.0006 |
| −0.250 | 2.51×10¹⁶ | 0.0117 | −0.0002 | −0.0003 | 0.0004 | 0.0007 | 0.0013 |
| −0.230 | 5.44×10¹⁶ | 0.0253 | −0.0004 | −0.0006 | 0.0009 | 0.0016 | 0.0029 |
| −0.210 | 1.18×10¹⁷ | 0.0548 | −0.0008 | −0.0013 | 0.0020 | 0.0034 | 0.0063 |
| −0.190 | 2.56×10¹⁷ | 0.1187 | −0.0018 | −0.0027 | 0.0044 | 0.0074 | 0.0136 |
| −0.170 | 5.54×10¹⁷ | 0.2572 | −0.0039 | −0.0059 | 0.0096 | 0.0159 | 0.0295 |
| −0.150 | 1.20×10¹⁸ | 0.5569 | −0.0085 | −0.0128 | 0.0207 | 0.0345 | 0.0638 |
| −0.130 | 2.60×10¹⁸ | 1.2039 | −0.0184 | −0.0276 | 0.0446 | 0.0744 | 0.1377 |
| −0.110 | 5.60×10¹⁸ | 2.5946 | −0.0395 | −0.0594 | 0.0959 | 0.1600 | 0.2960 |
| −0.090 | 1.20×10¹⁹ | 5.5554 | −0.0841 | −0.1265 | 0.2044 | 0.3407 | 0.6306 |
| −0.070 | 2.57×10¹⁹ | 11.7304 | −0.1754 | −0.2640 | 0.4268 | 0.7116 | 1.3170 |
| −0.050 | 5.36×10¹⁹ | 24.0689 | −0.3514 | −0.5285 | 0.8564 | 1.4278 | 2.6426 |

Between those rows, the 1.0×10¹⁷ holes per cm³ of a net doping of 10¹⁷ have this σ/τ, in the same unit:

```
    0.046449    -0.000710    -0.001069
   -0.000710     0.001725     0.002876
   -0.001069     0.002876     0.005323
```

Dividing by ne²/mₑ = 0.2818, also in that unit, gives 1/m in 1/mₑ:

```
    0.16483    -0.00252    -0.00379
   -0.00252     0.00612     0.01021
   -0.00379     0.01021     0.01889
```

Its principal masses are 6.1 along [1 0 0], over 30 along [1 2 2] and over 30 along [0 1 −1]. The conductivity mass of grains side by side is their harmonic mean, 15.8 mₑ. The Fermi level lies 0.214 eV from the edge, inside the gap, where one parabolic band of free electrons would hold 6.31×10¹⁵ per cm³. The density-of-states mass is therefore (1.00×10¹⁷/6.31×10¹⁵)^(2/3) = 6.31 mₑ.

With four different tenths of the k-points left out of the fit, though never the two at the edges, the conductivity mass is 15.84, 15.77, 15.94 and 15.82. Its largest change, 0.14 mₑ, is taken as the error from the sampling.

For electrons at 300 K, BoltzTraP2 returned these densities and conductivities, with σ/τ in 10¹⁶ S/(m s):

| Fermi level into the band (eV) | Electrons per cm³ | xx | xy | xz | yy | yz | zz |
| --- | --- | --- | --- | --- | --- | --- | --- |
| −0.260 | 1.34×10¹⁶ | 0.0215 | 0.0000 | 0.0000 | 0.0000 | 0.0000 | 0.0000 |
| −0.240 | 2.91×10¹⁶ | 0.0466 | 0.0000 | 0.0000 | 0.0000 | 0.0000 | 0.0001 |
| −0.220 | 6.30×10¹⁶ | 0.1011 | 0.0000 | 0.0001 | 0.0000 | 0.0001 | 0.0001 |
| −0.200 | 1.36×10¹⁷ | 0.2190 | 0.0000 | 0.0001 | 0.0001 | 0.0001 | 0.0002 |
| −0.180 | 2.96×10¹⁷ | 0.4745 | 0.0000 | 0.0003 | 0.0002 | 0.0003 | 0.0005 |
| −0.160 | 6.41×10¹⁷ | 1.0277 | 0.0000 | 0.0007 | 0.0004 | 0.0006 | 0.0011 |
| −0.140 | 1.39×10¹⁸ | 2.2236 | −0.0001 | 0.0015 | 0.0008 | 0.0013 | 0.0024 |
| −0.120 | 3.00×10¹⁸ | 4.8004 | −0.0002 | 0.0033 | 0.0016 | 0.0029 | 0.0052 |
| −0.100 | 6.45×10¹⁸ | 10.3149 | −0.0004 | 0.0070 | 0.0035 | 0.0061 | 0.0111 |
| −0.080 | 1.38×10¹⁹ | 21.9455 | −0.0007 | 0.0150 | 0.0074 | 0.0129 | 0.0234 |
| −0.060 | 2.89×10¹⁹ | 45.7392 | −0.0014 | 0.0315 | 0.0150 | 0.0262 | 0.0477 |
| −0.040 | 5.87×10¹⁹ | 91.5345 | −0.0024 | 0.0640 | 0.0287 | 0.0500 | 0.0910 |

Between those rows, the 1.0×10¹⁷ electrons per cm³ of a net doping of 10¹⁷ have this σ/τ, in the same unit:

```
    0.160449    -0.000006     0.000109
   -0.000006     0.000055     0.000096
    0.000109     0.000096     0.000175
```

Dividing by ne²/mₑ = 0.2818, also in that unit, gives 1/m in 1/mₑ:

```
    0.56938    -0.00002     0.00039
   -0.00002     0.00020     0.00034
    0.00039     0.00034     0.00062
```

Its principal masses are 1.8 along [1 0 0], over 30 along (0.00, 0.49, 0.87) and over 30 along [0 1 −1]. The conductivity mass of grains side by side is their harmonic mean, 5.26 mₑ. The Fermi level lies 0.208 eV from the edge, inside the gap, where one parabolic band of free electrons would hold 8.03×10¹⁵ per cm³. The density-of-states mass is therefore (1.00×10¹⁷/8.03×10¹⁵)^(2/3) = 5.37 mₑ.

With four different tenths of the k-points left out of the fit, though never the two at the edges, the conductivity mass is 5.269, 5.270, 5.295 and 5.265. Its largest change, 0.034 mₑ, is taken as the error from the sampling. BoltzTraP2's four fits and sums, for both carriers, took 18 s on 4 CPUs (AMD EPYC).

Hotter carriers reach further from the edge, where a band is no longer a parabola and other valleys begin:

| Carriers | T (K) | Lightest | Middle | Heaviest | Conductivity mass | Density-of-states mass |
| --- | --- | --- | --- | --- | --- | --- |
| holes | 300 | 6.06 | over 30 | over 30 | 15.8 | 6.31 |
| holes | 600 | 10.8 | over 30 | over 30 | 29.0 | 4.68 |
| holes | 900 | 15.8 | over 30 | over 30 | over 30 | 3.91 |
| electrons | 300 | 1.76 | over 30 | over 30 | 5.26 | 5.37 |
| electrons | 600 | 2.71 | over 30 | over 30 | 8.13 | 3.61 |
| electrons | 900 | 3.82 | over 30 | over 30 | 11.5 | 2.80 |

### The undoped crystal

A band holds carriers as N = 2(m kT/2πħ²)^(3/2) levels at its edge would, with m the density-of-states mass above. Heat then excites nᵢ = √(N_c N_v) exp(−E_g/2kT) of each kind. The gap is 2.134 + 2.377 = 4.511 eV, with the correction from the dielectric-dependent hybrid of r²SCAN, and is kept at its value for atoms at rest. Hybrids differ in how much exact exchange they mix in, and so in the gap. In the calculation of this polymorph's optics, HSE06 widens it by 2.701 − 2.168 = 0.533 eV. That would multiply nᵢ at 300 K by exp((2.377 − 0.533) eV/2kT), which is about 3.1×10¹⁵, and shows how uncertain nᵢ is.

| T (K) | N_c (per cm³) | N_v (per cm³) | E_g/2kT | nᵢ (per cm³) | Fermi level above the valence top (eV) |
| --- | --- | --- | --- | --- | --- |
| 300 | 3.13×10²⁰ | 3.98×10²⁰ | 87.24 | 4.55×10⁻¹⁸ | 2.259 |
| 600 | 4.86×10²⁰ | 7.19×10²⁰ | 43.62 | 67.1 | 2.266 |
| 900 | 6.09×10²⁰ | 1.01×10²¹ | 29.08 | 1.84×10⁸ | 2.275 |

### Limits

A mass's error bar is its largest change when a tenth of the k-points is left out of the fit. That covers the sampling alone, and not the functional or the model. Spin–orbit coupling is left out of S17, though heavy elements make up much of a band edge in the run that relaxed the cell, so that side's mass is uncertain. No Boltzmann mobility is given for holes. The holes' conductivity mass is over 3 electron masses, so they would go only about an atomic spacing between collisions, and band transport doesn't describe them. No Boltzmann mobility is given for electrons. The electrons' conductivity mass is over 3 electron masses, so they would go only about an atomic spacing between collisions, and band transport doesn't describe them. Whether the crystal can be doped is a question for its defects.
